# Simulated properties of Hg2Ge3Ru3Pb4F44, polymorph S105

The nominal charges in Hg2Ge3Ru3Pb4F44 are Hg +2, Ge +4, Ru +4, Pb +4 and F -1. A structure search gave the polymorphs and their orderings their names. “The learned potential” is the interatomic potential of that search. Our DFT code, like VASP, is a plane-wave DFT code. r²SCAN+EpsX is a hybrid whose share of exact exchange is set by the crystal's calculated ε∞. These logs supplement a report on the compound, whose other calculations supply the inputs that aren't derived here.

S105, an ordered state, as relaxed in r²SCAN+rVV10 with no U, in fractional coordinates:
P1; a 7.866, b 7.930, c 13.590, α 100.7, β 92.3, γ 98.5
Hg 0.268 0.598 0.042
Hg 0.263 0.210 0.466
Ge 0.381 0.532 0.272
Ge 0.765 0.175 0.419
Ge 0.309 0.784 0.504
Ru 0.994 0.950 0.218
Ru 0.548 0.253 0.064
Ru 0.047 0.170 0.748
Pb 0.787 0.662 0.979
Pb 0.812 0.708 0.471
Pb 0.629 0.397 0.683
Pb 0.299 0.771 0.786
F 0.742 0.494 0.834
F 0.853 0.117 0.293
F 0.927 0.974 0.662
F 0.188 0.491 0.193
F 0.510 0.713 0.519
F 0.923 0.779 0.294
F 0.522 0.670 0.968
F 0.564 0.195 0.367
F 0.128 0.803 0.142
F 0.424 0.036 0.054
F 0.588 0.566 0.335
F 0.845 0.399 0.420
F 0.730 0.194 0.129
F 0.358 0.328 0.004
F 0.314 0.719 0.360
F 0.060 0.115 0.144
F 0.464 0.671 0.189
F 0.705 0.947 0.413
F 0.287 0.393 0.348
F 0.449 0.328 0.193
F 0.187 0.039 0.312
F 0.973 0.155 0.473
F 0.417 0.993 0.496
F 0.208 0.755 0.927
F 0.885 0.865 0.920
F 0.895 0.146 0.844
F 0.637 0.208 0.943
F 0.534 0.184 0.728
F 0.451 0.400 0.563
F 0.673 0.487 0.084
F 0.701 0.220 0.547
F 0.185 0.585 0.510
F 0.172 0.364 0.832
F 0.187 0.027 0.805
F 0.524 0.911 0.831
F 0.115 0.870 0.483
F 0.911 0.314 0.696
F 0.765 0.598 0.635
F 0.202 0.199 0.648
F 0.077 0.640 0.724
F 0.795 0.848 0.125
F 0.314 0.858 0.641
F 0.977 0.514 0.001
F 0.440 0.557 0.750
Hg has 6 or 7 F at 2.16–2.55 Å; Ge has 6 F at 1.75–1.95 Å; Ru has 6 F at 1.81–2.01 Å; Pb has 6 or 7 F at 1.96–2.72 Å (uncounted ones from 2.42).
By those neighbours, no two Hg share an anion; the Ge polyhedra share corners with one another and form isolated groups; no two Ru share an anion; the Pb polyhedra share corners with one another and form isolated groups. All the bonds between cations and anions together form a three-dimensional network.

A calculation below may use another cell or other axes, or relax the structure again.

## Magnetism of Hg2Ge3Ru3Pb4F44, polymorph S105

These runs look for the magnetic ground state. They fix a Hubbard U, try several fillings of the open shells, and go on to compare spin orders where there are any to compare.

Starting structure, polymorph S105, as r²SCAN+rVV10 relaxed it
atoms  volume (Å³ an atom)
56     14.678

Our DFT code, linear response in r²SCAN+U, polymorph S105, in a first state, with U in = Ru 4.0 eV, cell repeated 1×1×1
Crystal: 56 atoms, lattice volume = 821.995 Å³
Ru (atom 47 and its equivalents): n₀ = 5.7558, χ₀ = -0.2804 eV⁻¹, χ = -0.1418 eV⁻¹, U = 3.485 eV
Ru (atom 48 and its equivalents): n₀ = 5.5096, χ₀ = -0.3537 eV⁻¹, χ = -0.1595 eV⁻¹, U = 3.441 eV
Ru (atom 49 and its equivalents): n₀ = 5.4838, χ₀ = -0.3498 eV⁻¹, χ = -0.1598 eV⁻¹, U = 3.398 eV

Our DFT code, linear response in r²SCAN+U, polymorph S105, in the lowest state of the search below, with U in = Ru 3.44 eV, cell repeated 1×1×1
Crystal: 56 atoms, lattice volume = 821.995 Å³
Ru (atom 47 and its equivalents): n₀ = 5.7660, χ₀ = -0.3009 eV⁻¹, χ = -0.1451 eV⁻¹, U = 3.570 eV
Ru (atom 48 and its equivalents): n₀ = 5.5228, χ₀ = -0.3581 eV⁻¹, χ = -0.1607 eV⁻¹, U = 3.431 eV
Ru (atom 49 and its equivalents): n₀ = 5.4972, χ₀ = -0.3536 eV⁻¹, χ = -0.1609 eV⁻¹, U = 3.387 eV

U by element, polymorph S105. The U used comes from the state before the last search, as the mean over that element's sites, and the last column is how far it moves when recalculated in that search's lowest state
element  U used (eV)  from             change (eV)
Ru       3.44         linear response  0.02

Occupation-matrix control in r²SCAN+U, polymorph S105, Ru with 4 electrons on one of the cell's three Ru ions, over which the whole cell's energy is shared, while the others start as they last ended: 9 of 9 starts converged (the shell has 5 high-spin fillings), and the lowest 9 are listed
start                     above lowest (eV an ion)  gap (eV)  moments (μB)
↑ xz yz x2-y2 xy, ↓ none  0.0000                    0.84      F |m| 0.00 to 0.17 Ru |m| 1.13 to 1.61
↑ z2 xz x2-y2 xy, ↓ none  0.0000                    0.84      F |m| 0.00 to 0.17 Ru |m| 1.13 to 1.61
↑ z2 yz x2-y2 xy, ↓ none  0.0000                    0.84      F |m| 0.00 to 0.17 Ru |m| 1.13 to 1.61
↑ z2 xz yz x2-y2, ↓ none  0.0000                    0.85      F |m| 0.00 to 0.17 Ru |m| 1.13 to 1.61
↑ z2 xz yz xy, ↓ none     0.0001                    0.84      F |m| 0.00 to 0.17 Ru |m| 1.13 to 1.61
↑ xz yz xy, ↓ xy          0.0001                    0.84      F |m| 0.00 to 0.17 Ru |m| 1.13 to 1.61
↑ xz yz xy, ↓ xz          0.6335                    0.04      F |m| 0.00 to 0.17 Ru |m| 1.20 to 1.61
↑ yz xy, ↓ yz xy          1.3420                    0.46      F |m| 0.00 to 0.17 Ru |m| 0.00 to 1.61
↑ xz xy, ↓ xz xy          1.5029                    0.38      F |m| 0.00 to 0.17 Ru |m| 0.00 to 1.61

Occupation-matrix control in r²SCAN+U, polymorph S105, Ru with 3 electrons on two of the cell's three Ru ions, over which the whole cell's energy is shared, while the others start as they last ended: 12 of 12 starts converged, and the lowest 12 end within 1 meV an ion of each other
above lowest (eV an ion)  gap (eV)  moments (μB)
0.0000                    0.84      F |m| 0.00 to 0.17 Ru |m| 1.13 to 1.61

Our DFT code, U-ramping in r²SCAN+U, polymorph S105 (some columns)
ramp step   1: up U = 0.0000 eV  F+E_penalty+E_count = -141541.24976341 eV  (n_scf = 25, accepted)
ramp step   2: up U = 0.2500 eV  F+E_penalty+E_count = -141540.62755906 eV  (n_scf = 13, accepted)
ramp step   3: up U = 0.5000 eV  F+E_penalty+E_count = -141540.00803740 eV  (n_scf = 13, accepted)
ramp step   4: up U = 1.0000 eV  F+E_penalty+E_count = -141538.77785062 eV  (n_scf = 14, accepted)
ramp step   5: up U = 1.5000 eV  F+E_penalty+E_count = -141537.56065528 eV  (n_scf = 15, accepted)
ramp step   6: up U = 2.2500 eV  F+E_penalty+E_count = -141535.76005038 eV  (n_scf = 17, accepted)
ramp step   7: up U = 3.0000 eV  F+E_penalty+E_count = -141533.98617286 eV  (n_scf = 17, accepted)
ramp step   8: up U = 3.4400 eV  F+E_penalty+E_count = -141532.95584255 eV  (n_scf = 16, accepted)

The routes to the ground state at that U, polymorph S105. Each is named for its start, which the run is free to leave. The fillings tried have the nominal charge's count of electrons, or one within an electron of it. Where none of them beat the state that the search began with, an element's lowest filling is that state's
route                          E (eV)         gap (eV)  moments (μB)
lowest of all                  -141532.95584  0.845     F |m| 0.00 to 0.17 Ru +1.13,+1.58,+1.61
each element's lowest filling  -141532.95584  0.845     F |m| 0.00 to 0.17 Ru +1.13,+1.58,+1.61
Our code's search              -141532.95584  0.845     F |m| 0.00 to 0.17 Ru +1.13,+1.58,+1.61
U-ramping                      -141532.95584  0.845     F |m| 0.00 to 0.17 Ru +1.13,+1.58,+1.61

The state that goes on, after relaxation of the cell and atoms in r²SCAN+U+D4, polymorph S105
state      atoms  volume (Å³ an atom)  space group  E (eV)        gap (eV)  moments (μB)
filling 1  56     15.048               P1           -141535.9395  1.512     F |m| 0.00 to 0.16 Ru +1.13,+1.57,+1.62

The primitive cell to which the supercells and wavevectors below refer, and its spins, polymorph S105
a =   7.9454   0.0630   0.0227  (Å; length 7.946)
b =  -1.1178   7.9269  -0.0090  (Å; length 8.005)
c =  -0.5082  -2.6786  13.3651  (Å; length 13.640)
element  fractional position   moment (μB)
Ru       0.9965 0.9484 0.2227  +1.13
Ru       0.5446 0.2520 0.0576  +1.57
Ru       0.0447 0.1703 0.7500  +1.62

Collinear spin orders in r²SCAN+U, polymorph S105: the lowest 14 of 26, each against parallel spins in its own supercell (rows of the matrix on the primitive cell)
supercell    spins   above parallel (meV a primitive cell)  gap (eV)
100/020/001  uudddu  -0.446                                 1.53
101/011/002  uuuddd  -0.436                                 1.54
100/011/002  uuuddd  -0.432                                 1.53
100/010/001  udu     -0.423                                 1.52
110/020/001  uudddu  -0.421                                 1.54
100/010/002  uddduu  -0.407                                 1.52
101/010/002  uuuddd  -0.380                                 1.54
100/011/002  uudddu  -0.318                                 1.52
100/020/001  uuuddd  -0.303                                 1.52
101/010/002  uddduu  -0.301                                 1.54
110/020/001  ududud  -0.274                                 1.54
100/010/002  ududud  -0.271                                 1.51
101/011/002  uddduu  -0.260                                 1.54
100/010/001  udd     -0.255                                 1.51

The order that is called the lowest from here on, polymorph S105
udu in 100/010/001
It lies 0.023 meV a primitive cell above uudddu in 100/020/001, and is taken because a near-tie goes to the earlier supercell in a fixed list, and to parallel spins.

Heisenberg fit, E = −Σ J s·s′ over pairs of unit spins within 8.42 Å, polymorph S105: 26 orders, rms energy 0.270 meV, rms miss of an order that is left out 0.001 meV
pair   distance (Å)  pairs a cell  J (meV)  error (meV)
Ru–Ru  5.26–5.26     1             -0.092   0.000
Ru–Ru  5.47–5.47     1             -0.069   0.000
Ru–Ru  5.56–5.56     1             -0.104   0.000
Ru–Ru  5.89–5.89     1             0.040    0.000
Ru–Ru  6.20–6.20     1             0.037    0.000
Ru–Ru  7.02–7.02     1             0.006    0.000
Ru–Ru  7.06–7.06     1             0.008    0.000
Ru–Ru  7.58–7.58     1             -0.022   0.000
Ru–Ru  7.95–7.95     3             -0.001   0.000
Ru–Ru  8.01–8.01     3             -0.001   0.000
Ru–Ru  8.13–8.13     1             0.005    0.000

Our DFT code, HSE06, polymorph S105, the lowest order, run in supercell 100/011/002
Crystal: 112 atoms, lattice volume = 1685.334 Å³
Magnetization: 4.0000 μB (496.0000 up, 492.0000 down)
Absolute magnetization: 16.9198 μB (∫|ρ↑−ρ↓|, with the PAW one-centre terms)
E sigma→0 (E₀):  -282693.546042 eV

Our DFT code, HSE06, polymorph S105, a rival (uuuddd in 100/011/002), run in supercell 100/011/002
Crystal: 112 atoms, lattice volume = 1685.334 Å³
Magnetization: 0.0000 μB (494.0000 up, 494.0000 down)
Absolute magnetization: 16.9112 μB (∫|ρ↑−ρ↓|, with the PAW one-centre terms)
E sigma→0 (E₀):  -282693.546144 eV

That rival above the lowest order, polymorph S105. It is the closest among the orders that fit one supercell with the lowest, kept their moments before the hybrid and differ from it in the fitted pairs' alignments. The hybrid's difference is rounded to a hundredth of a meV
functional  meV a primitive cell
r²SCAN+U    -0.008
HSE06       -0.050
other orders that lie below that rival in r²SCAN+U and weren't run in HSE06: 2, the nearest within 0.013 meV of the lowest

Classical Monte Carlo on the fitted couplings, without anisotropy, polymorph S105. The order parameter m is the root of the spins' share in their strongest wavevector, and the other columns are the largest cell's. χ is from the net moment's mean square with nothing subtracted, so in a cell with a net moment it grows with the cell
T (K)   m, 432 spins  m, 1152 spins  m, 3456 spins  C (k_B a spin)  χ (μB/T a spin)  net moment / saturation  wavevector
0.0579  0.783         0.912          0.764          1.10            0.462            0.004                    0.25 0.333 0.875
0.0768  0.756         0.880          0.745          1.08            0.461            0.004                    0.25 0.333 0.875
0.102   0.743         0.834          0.698          1.24            0.426            0.005                    0.25 0.333 0.875
0.135   0.658         0.764          0.653          1.42            0.473            0.006                    0.25 0.333 0.875
0.179   0.477         0.465          0.503          1.08            0.454            0.007                    0.25 0.333 0.875
0.238   0.317         0.212          0.154          1.03            0.486            0.008                    0.25 0.333 0.75
0.316   0.240         0.159          0.104          0.83            0.436            0.008                    0.167 0.333 0.875
0.419   0.204         0.135          0.085          0.57            0.402            0.009                    0.25 0.333 0.75

Peaks in that Monte Carlo, polymorph S105
spins  peak of m's variance (K)  maximum of smoothed C (K)  its height (k_B a spin)
432    0.19                      0.145                      1.26
1152   0.19                      0.179                      1.94
3456   0.19                      0.207                      1.90
peak of m's variance for 8 sets of couplings drawn from the fit's errors, each cooled through half as many temperatures, 432 spins (K): 0.19, 0.18, 0.17, 0.14, 0.16, 0.17, 0.19, 0.18
their standard deviation (K): 0.02
m at the lowest temperature (0.0285 K), from the smallest cell to the largest: 0.807, 0.957, 0.814
the largest cell's strongest wavevector at the 27 temperatures below the peak: 0.25 0.333 0.875 at 27
its highest m there: 0.814

The lowest order after its own relaxation in r²SCAN+U+D4, polymorph S105
state         atoms  volume (Å³ an atom)  space group  E (eV)         gap (eV)  moments (μB)
lowest order  56     15.048               P1           -141535.93994  1.521     F |m| 0.00 to 0.16 Ru +1.13,-1.57,+1.62



Our DFT code, the lowest of the runs with spin–orbit coupling, polymorph S105. Fully relativistic potentials give this energy a zero of its own.
r²SCAN+U gives a shell that isn't half full too little orbital moment, in an f shell by several times, so its orbital and total moments here are unreliable
Magnetization: |M| = 1.9970 μB,  M = (+1.6729, +0.3301, +1.0394) μB
E sigma→0 (E₀):  -141319.004038 eV
--- Hubbard shell moments (per corrected site; Tr N in electrons; μ in μ_B) ---
  shell 0 (Ru): Tr N=5.7708  μ_S=(+1.3327, +0.2633, +0.8290)  μ_L=(+0.0258, +0.0061, +0.0146)  μ=(+1.3584, +0.2693, +0.8436)
  shell 1 (Ru): Tr N=5.5178  μ_S=(-1.7946, -0.3552, -1.1170)  μ_L=(+0.0234, +0.0048, +0.0159)  μ=(-1.7712, -0.3504, -1.1011)
  shell 2 (Ru): Tr N=5.4960  μ_S=(+1.8110, +0.3584, +1.1269)  μ_L=(-0.0238, -0.0089, -0.0151)  μ=(+1.7871, +0.3495, +1.1118)

Our DFT code, high-frequency dielectric tensor by linear response in HSE06, polymorph S105, and the hybrid's share of exact exchange
  2.419    0.002    0.011
  0.002    2.396    0.002
  0.011    0.002    2.453
3 / trace = 3 / 7.268 = 0.413
Our DFT code warned that the k-mesh looks too coarse for this response.

On the structure relaxed in r2SCAN+EpsX+D4, polymorph S105 (56 atoms, P1, 14.807 Å³ an atom). The gaps are between the points of a coarse k-mesh, and so are upper limits
method and order                E (eV)         gap (eV)  net moment (μB)  moments (μB)
r2SCAN+EpsX+D4, lowest order    -141475.61347  4.788     2.0              F |m| 0.00 to 0.16 Ru +1.14,-1.63,+1.68
r2SCAN+EpsX+D4, parallel spins  -141475.61329  4.784     8.0              F |m| 0.00 to 0.16 Ru +1.14,+1.63,+1.68
HSE06+D4, lowest order          -141352.36056  1.666     2.0              F |m| 0.00 to 0.18 Ru +1.08,-1.52,+1.56

The lowest order's own cell after that relaxation, and its moments over 0.3 μB, polymorph S105
a =   7.9309   0.1058   0.0523  (Å; length 7.932)
b =  -1.0726   7.8743  -0.0079  (Å; length 7.947)
c =  -0.4718  -2.6569  13.2505  (Å; length 13.522)
element  fractional position   moment (μB)
Ru       0.9958 0.9469 0.2235  +1.14
Ru       0.5443 0.2498 0.0559  -1.63
Ru       0.0393 0.1687 0.7516  +1.68

### Limits

An order is the lowest only among the collinear ones that were tried, and on the one state of the open shells that they started from. Any temperature is for classical spins with fitted couplings. For an open f shell that isn't half filled, those leave out the shell's large anisotropy, and the temperature is no prediction.

## Thermal expansion and heat capacity of polymorph S105

The phonons here are calculated in the learned interatomic potential that was used for the structure search.

A harmonic crystal doesn't expand. A real one does because its frequencies change with strain, so that straining it can lower the phonons' free energy at the cost of some elastic energy. Two routes are taken. The first expands to first order about the static structure, which gives every direction. The second finds the least of the free energy over several volumes, which also gives the bulk modulus against temperature, but it keeps the static shape of the cell at each volume. Neither includes the change of frequency that the phonons' own amplitudes bring.

### Polymorph S105

The structure (P1, 56 atoms) was taken from DFT and relaxed again in the learned potential, since phonons need a structure at rest in the forces that are used. Its volume went from 14.678 to 14.870 Å³ per atom, a change of 1.3%, and the furthest that an atom moved within the cell was 0.296 Å. The conventional cell is then a = 7.977, b = 7.915 and c = 13.577 Å, with α = 100.9°, β = 92.3° and γ = 97.5°.

The force constants come from moving each of the 56 atoms of the primitive cell by ±0.02 Å along three axes, in a supercell of 3136 atoms whose shortest repeat is 37.2 Å. On a mesh of 8×8×4 wave vectors, which avoids Γ, the frequencies reach 22.88 THz and average 8.77 THz. The lowest is 0.16 THz, so none is imaginary.

The mesh's modes are spread as follows, per atom of the crystal. Each mode is divided among the elements by their shares of its kinetic energy.

| Frequency (THz) | All | F | Ge | Ru | Hg | Pb |
| --- | --- | --- | --- | --- | --- | --- |
| 0.00 to 0.76 | 0.0530 | 0.0216 | 0.0029 | 0.0068 | 0.0098 | 0.0119 |
| 0.76 to 1.53 | 0.1759 | 0.0758 | 0.0093 | 0.0159 | 0.0253 | 0.0496 |
| 1.53 to 2.29 | 0.2136 | 0.1148 | 0.0086 | 0.0197 | 0.0225 | 0.0480 |
| 2.29 to 3.05 | 0.1924 | 0.1238 | 0.0092 | 0.0117 | 0.0188 | 0.0290 |
| 3.05 to 3.81 | 0.1687 | 0.1209 | 0.0102 | 0.0084 | 0.0112 | 0.0179 |
| 3.81 to 4.58 | 0.1706 | 0.1344 | 0.0086 | 0.0060 | 0.0077 | 0.0139 |
| 4.58 to 5.34 | 0.1549 | 0.1311 | 0.0065 | 0.0044 | 0.0027 | 0.0101 |
| 5.34 to 6.10 | 0.1572 | 0.1393 | 0.0073 | 0.0028 | 0.0024 | 0.0054 |
| 6.10 to 6.86 | 0.1423 | 0.1308 | 0.0024 | 0.0014 | 0.0011 | 0.0067 |
| 6.86 to 7.63 | 0.1645 | 0.1505 | 0.0036 | 0.0055 | 0.0019 | 0.0030 |
| 7.63 to 8.39 | 0.1507 | 0.1331 | 0.0050 | 0.0086 | 0.0012 | 0.0027 |
| 8.39 to 9.15 | 0.1629 | 0.1383 | 0.0063 | 0.0154 | 0.0011 | 0.0018 |
| 9.15 to 9.91 | 0.0642 | 0.0527 | 0.0058 | 0.0047 | 0.0002 | 0.0007 |
| 9.91 to 10.68 | 0.1184 | 0.0948 | 0.0184 | 0.0036 | 0.0004 | 0.0012 |
| 10.68 to 11.44 | 0.0536 | 0.0416 | 0.0111 | 0.0003 | 0.0002 | 0.0004 |
| 11.44 to 12.20 | 0.0536 | 0.0454 | 0.0065 | 0.0013 | 0.0001 | 0.0002 |
| 12.20 to 12.96 | 0.0357 | 0.0314 | 0.0036 | 0.0002 | 0.0001 | 0.0004 |
| 12.96 to 13.73 | 0.0140 | 0.0133 | 0.0001 | 0.0002 | 0.0000 | 0.0003 |
| 13.73 to 14.49 | 0.0268 | 0.0252 | 0.0003 | 0.0007 | 0.0000 | 0.0006 |
| 14.49 to 15.25 | 0.0996 | 0.0930 | 0.0022 | 0.0032 | 0.0001 | 0.0010 |
| 15.25 to 16.02 | 0.0561 | 0.0535 | 0.0009 | 0.0013 | 0.0001 | 0.0003 |
| 16.02 to 16.78 | 0.0714 | 0.0663 | 0.0012 | 0.0022 | 0.0000 | 0.0017 |
| 16.78 to 17.54 | 0.0393 | 0.0353 | 0.0002 | 0.0035 | 0.0000 | 0.0003 |
| 17.54 to 18.30 | 0.0678 | 0.0614 | 0.0008 | 0.0050 | 0.0000 | 0.0007 |
| 18.30 to 19.07 | 0.0887 | 0.0787 | 0.0052 | 0.0036 | 0.0000 | 0.0012 |
| 19.07 to 19.83 | 0.0645 | 0.0543 | 0.0062 | 0.0016 | 0.0000 | 0.0023 |
| 19.83 to 20.59 | 0.0799 | 0.0693 | 0.0058 | 0.0023 | 0.0000 | 0.0026 |
| 20.59 to 21.35 | 0.0665 | 0.0529 | 0.0082 | 0.0053 | 0.0000 | 0.0002 |
| 21.35 to 22.12 | 0.0663 | 0.0522 | 0.0037 | 0.0103 | 0.0000 | 0.0001 |
| 22.12 to 22.88 | 0.0269 | 0.0215 | 0.0006 | 0.0048 | 0.0000 | 0.0000 |

#### Heat capacity and entropy

With x = hν/kT, a mode adds k·x²eˣ/(eˣ − 1)² to the heat capacity, k[x/(eˣ − 1) − ln(1 − e⁻ˣ)] to the entropy, and hν/2 + kT ln(1 − e⁻ˣ) to the free energy. These are averaged over the mesh, and given per atom. The mean square frequency is 116.35 THz², which corresponds to a Debye temperature of (h/k)·√(5⟨ν²⟩/3) = 668 K.

| T (K) | Free energy (meV) | Energy (meV) | Entropy (k) | Cv (k) | Cv (J/(g K)) |
| --- | --- | --- | --- | --- | --- |
| 0 | 54.38 | 54.38 | 0.0000 | 0.0000 | 0.0000 |
| 30 | 54.19 | 54.76 | 0.2194 | 0.3734 | 0.0672 |
| 40 | 53.94 | 55.15 | 0.3491 | 0.5350 | 0.0963 |
| 50 | 53.59 | 55.68 | 0.4852 | 0.6893 | 0.1241 |
| 75 | 52.17 | 57.55 | 0.8326 | 1.0381 | 0.1868 |
| 100 | 50.00 | 60.11 | 1.1723 | 1.3287 | 0.2391 |
| 125 | 47.13 | 63.24 | 1.4954 | 1.5679 | 0.2822 |
| 150 | 43.57 | 66.83 | 1.7994 | 1.7671 | 0.3180 |
| 200 | 34.61 | 75.15 | 2.3526 | 2.0764 | 0.3737 |
| 250 | 23.39 | 84.60 | 2.8410 | 2.2972 | 0.4134 |
| 300 | 10.20 | 94.86 | 3.2746 | 2.4551 | 0.4419 |
| 350 | −4.76 | 105.69 | 3.6621 | 2.5692 | 0.4624 |
| 400 | −21.30 | 116.95 | 4.0109 | 2.6530 | 0.4775 |
| 450 | −39.27 | 128.53 | 4.3272 | 2.7156 | 0.4888 |
| 500 | −58.55 | 140.33 | 4.6159 | 2.7633 | 0.4973 |
| 600 | −100.58 | 164.45 | 5.1260 | 2.8296 | 0.5093 |
| 700 | −146.69 | 189.03 | 5.5656 | 2.8719 | 0.5169 |
| 800 | −196.35 | 213.91 | 5.9511 | 2.9005 | 0.5220 |
| 900 | −249.14 | 239.00 | 6.2940 | 2.9205 | 0.5256 |
| 1000 | −304.73 | 264.23 | 6.6025 | 2.9352 | 0.5283 |

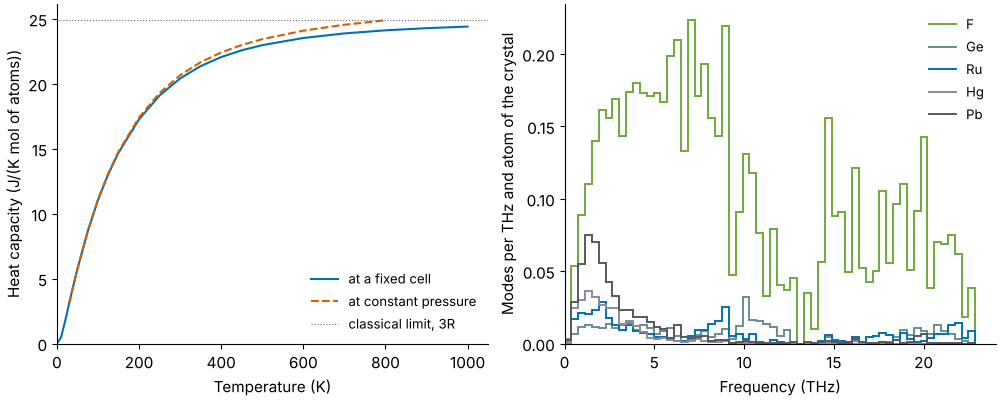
The lattice's heat capacity in S105 (left), and the density of the phonons from which it comes, divided among the elements by their shares of each mode's kinetic energy (right). The curve at constant pressure ends before the strain from warming passes 1.7% in the mean or 3% in one direction.

#### Stiffness

The cell was strained by ±0.6% in each of the six Voigt directions, with shears as engineering strains, and its atoms were relaxed each time. x, y and z are the Cartesian axes in which the conventional cell's unit vectors are a = (1.000, 0.010, 0.001), b = (−0.140, 0.990, −0.001), c = (−0.039, −0.196, 0.980). Stresses are in GPa, and positive in tension.

| Strain | xx | yy | zz | yz | xz | xy | Energy (meV/atom) | Largest shift (Å) |
| --- | --- | --- | --- | --- | --- | --- | --- | --- |
| +xx | 0.182 | 0.123 | 0.089 | 0.016 | 0.015 | −0.028 | 0.054 | 0.048 |
| −xx | −0.185 | −0.135 | −0.099 | −0.017 | −0.017 | 0.031 | 0.058 | 0.055 |
| +yy | 0.119 | 0.165 | 0.088 | −0.010 | −0.013 | −0.016 | 0.050 | 0.041 |
| −yy | −0.141 | −0.160 | −0.086 | 0.011 | 0.018 | 0.015 | 0.050 | 0.045 |
| +zz | 0.091 | 0.080 | 0.286 | 0.026 | 0.007 | −0.004 | 0.080 | 0.052 |
| −zz | −0.117 | −0.070 | −0.277 | −0.024 | −0.004 | 0.004 | 0.079 | 0.054 |
| +yz | 0.007 | 0.000 | 0.022 | 0.084 | −0.011 | 0.000 | 0.024 | 0.032 |
| −yz | −0.010 | 0.001 | −0.025 | −0.083 | 0.011 | −0.001 | 0.023 | 0.032 |
| +xz | 0.010 | −0.012 | 0.008 | −0.012 | 0.073 | 0.010 | 0.021 | 0.026 |
| −xz | −0.009 | 0.011 | −0.010 | 0.011 | −0.073 | −0.010 | 0.021 | 0.025 |
| +xy | −0.023 | −0.024 | −0.004 | 0.001 | 0.009 | 0.080 | 0.022 | 0.021 |
| −xy | 0.021 | 0.024 | 0.002 | 0.001 | −0.010 | −0.078 | 0.022 | 0.022 |

Each column of the stiffness is the difference between two such stresses over 0.012. So C₁₁ = (0.182 − (−0.185))/0.012 = 30.6 GPa. Making the matrix symmetric and giving it the relaxed structure's symmetry changes no entry by more than 1.0 GPa.

| C (GPa) | xx | yy | zz | yz | xz | xy |
| --- | --- | --- | --- | --- | --- | --- |
| xx | 30.6 | 21.6 | 16.5 | 2.1 | 2.1 | −4.3 |
| yy | 21.6 | 27.1 | 13.5 | −0.9 | −2.3 | −3.3 |
| zz | 16.5 | 13.5 | 46.9 | 4.0 | 1.2 | −0.6 |
| yz | 2.1 | −0.9 | 4.0 | 13.9 | −1.9 | 0.0 |
| xz | 2.1 | −2.3 | 1.2 | −1.9 | 12.2 | 1.6 |
| xy | −4.3 | −3.3 | −0.6 | 0.0 | 1.6 | 13.2 |

Its least eigenvalue is 4.7 GPa, so it resists every strain. Its inverse is the compliance S, and one over the sum of S's upper left nine entries is the static bulk modulus under even pressure, 21.7 GPa.

#### Grüneisen parameters

The force constants were calculated again in each of the twelve strained cells. A mode with eigenvector e and angular frequency ω then has γᵢ = −⟨e|∂D/∂εᵢ|e⟩/(2ω²) = −∂ln ω/∂εᵢ, where D is the dynamical matrix, and its volume parameter is the mean of γ along x, y and z. The optical modes at Γ are these. Modes within 0.005 THz share their mean. No separate long-range electric term is added to the phonons, so the splitting of longitudinal from transverse optical modes is missing at Γ and rough near it.

| Mode | THz | Mostly | γ xx | γ yy | γ zz | γ volume |
| --- | --- | --- | --- | --- | --- | --- |
| 4 | 0.65 | F 38% | −4.61 | −5.54 | −5.34 | −5.16 |
| 5 | 0.74 | F 46% | −0.39 | −1.60 | 3.15 | 0.39 |
| 6 | 0.92 | F 63% | 0.59 | 2.19 | 8.07 | 3.62 |
| 7 | 0.99 | F 48% | −2.87 | −0.93 | 3.94 | 0.05 |
| 8 | 1.08 | F 43% | 1.92 | 2.08 | 6.45 | 3.48 |
| 9 | 1.15 | Hg 33% | 0.37 | −2.06 | 1.73 | 0.01 |
| 10 | 1.23 | Pb 46% | −1.88 | 1.06 | −0.09 | −0.30 |
| 11 | 1.30 | F 35% | 1.06 | −0.26 | 1.86 | 0.89 |
| 12 | 1.38 | F 47% | −2.95 | 1.11 | 0.07 | −0.59 |
| 13 | 1.46 | F 44% | −0.74 | 0.94 | −1.18 | −0.33 |
| 14 | 1.50 | F 61% | −0.90 | 0.10 | 0.11 | −0.23 |
| 15 | 1.60 | Pb 43% | 1.06 | 1.32 | 1.52 | 1.30 |
| 16 | 1.71 | F 41% | 2.17 | 1.00 | 2.69 | 1.96 |
| 17 | 1.76 | F 54% | 1.55 | 0.83 | 1.39 | 1.26 |
| 18 | 1.81 | F 63% | −0.62 | 0.35 | 3.12 | 0.95 |
| 19 | 1.84 | F 47% | 0.14 | 1.13 | 1.14 | 0.80 |
| 20 | 1.95 | F 56% | 0.08 | 2.41 | 2.03 | 1.51 |
| 21 | 1.99 | F 55% | 1.02 | 1.41 | 1.03 | 1.16 |
| 22 | 2.03 | F 60% | 2.08 | 1.31 | 1.24 | 1.54 |
| 23 | 2.09 | F 68% | 0.42 | 0.67 | 1.96 | 1.02 |
| 24 | 2.25 | F 70% | 0.63 | 0.74 | 2.21 | 1.19 |
| 25 | 2.27 | F 74% | 0.05 | 0.90 | 1.36 | 0.77 |
| 26 | 2.33 | F 58% | 1.92 | 1.60 | 0.93 | 1.48 |
| 27 | 2.38 | F 61% | 1.75 | 1.29 | 1.03 | 1.36 |
| 28 | 2.43 | F 46% | 2.12 | 1.28 | −0.37 | 1.01 |
| 29 | 2.56 | F 60% | 1.40 | 1.19 | 0.40 | 1.00 |
| 30 | 2.68 | F 57% | 0.22 | 2.22 | 0.17 | 0.87 |
| 31 | 2.75 | F 69% | 1.36 | 2.20 | 0.14 | 1.23 |
| 32 | 2.76 | F 72% | 0.44 | 0.79 | 0.08 | 0.43 |
| 33 | 2.84 | F 70% | 1.12 | 1.58 | 0.75 | 1.15 |
| 34 | 2.86 | F 75% | 0.28 | 1.49 | 2.44 | 1.40 |
| 35 | 2.90 | F 62% | 0.85 | 1.29 | 0.83 | 0.99 |
| 36 | 3.05 | F 67% | 1.11 | −0.18 | 0.13 | 0.35 |
| 37 | 3.11 | F 72% | 0.53 | 0.67 | 1.01 | 0.74 |
| 38 | 3.15 | F 72% | 1.22 | 1.19 | −0.05 | 0.79 |
| 39 | 3.26 | F 76% | 0.01 | 1.00 | 1.72 | 0.91 |
| 40 | 3.33 | F 75% | 1.24 | 1.87 | 1.05 | 1.39 |
| 41 | 3.39 | F 66% | 0.05 | 1.26 | 0.72 | 0.67 |
| 42 | 3.59 | F 79% | 0.48 | 0.24 | 0.42 | 0.38 |
| 43 | 3.63 | F 67% | −0.08 | 1.56 | 0.49 | 0.66 |
| 44 | 3.71 | F 65% | 1.45 | 1.37 | 2.29 | 1.70 |
| 45 | 3.80 | F 76% | 0.62 | 0.65 | 0.29 | 0.52 |
| 46 | 3.87 | F 70% | 0.22 | 0.49 | 0.71 | 0.47 |
| 47 | 3.90 | F 74% | −0.20 | 0.62 | −0.36 | 0.02 |
| 48 | 3.97 | F 79% | 0.82 | 0.44 | 0.71 | 0.66 |
| 49 | 4.10 | F 80% | 0.58 | 0.06 | 0.23 | 0.29 |
| 50 | 4.16 | F 83% | 0.67 | 0.74 | 0.37 | 0.60 |
| 51 | 4.24 | F 87% | 0.69 | 0.35 | 0.76 | 0.60 |
| 52 | 4.36 | F 78% | 0.68 | 0.61 | 0.79 | 0.69 |
| 53 | 4.41 | F 76% | 0.32 | 1.19 | 0.98 | 0.83 |
| 54 | 4.46 | F 78% | 0.68 | 0.00 | 0.59 | 0.42 |
| 55 | 4.54 | F 87% | 0.99 | 0.71 | 0.35 | 0.69 |
| 56 | 4.67 | F 81% | 0.54 | 0.48 | 0.94 | 0.65 |
| 57 | 4.68 | F 86% | 0.27 | 0.10 | 0.55 | 0.31 |
| 58 | 4.74 | F 82% | 0.52 | 0.60 | 0.93 | 0.68 |
| 59 | 4.86 | F 79% | 1.52 | 0.75 | 1.44 | 1.24 |
| 60 | 5.01 | F 87% | −0.11 | 0.93 | 1.19 | 0.67 |
| 61 | 5.05 | F 89% | 0.09 | 0.48 | 0.98 | 0.52 |
| 62 | 5.17 | F 78% | 0.35 | 0.50 | 0.38 | 0.41 |
| 63 | 5.24 | F 92% | 0.81 | 0.39 | 1.07 | 0.76 |
| 64 | 5.33 | F 93% | 0.24 | 0.13 | 0.92 | 0.43 |
| 65 | 5.42 | F 83% | 0.78 | 0.51 | 0.69 | 0.66 |
| 66 | 5.57 | F 86% | 0.79 | 0.87 | 1.30 | 0.99 |
| 67 | 5.64 | F 78% | 0.26 | 0.86 | 0.94 | 0.68 |
| 68 | 5.78 | F 90% | 0.95 | 0.34 | 1.11 | 0.80 |
| 69 | 5.80 | F 91% | 0.41 | 0.92 | 0.92 | 0.75 |
| 70 | 5.88 | F 97% | 0.31 | 0.64 | 0.71 | 0.55 |
| 71 | 5.95 | F 86% | 0.26 | 0.22 | 0.42 | 0.30 |
| 72 | 6.01 | F 97% | 0.31 | 0.47 | 0.88 | 0.55 |
| 73 | 6.14 | F 96% | 0.23 | 0.55 | 0.83 | 0.54 |
| 74 | 6.15 | F 88% | 1.18 | 0.62 | 1.02 | 0.94 |
| 75 | 6.30 | F 85% | 1.04 | 0.71 | 1.11 | 0.96 |
| 76 | 6.41 | F 88% | 1.51 | 1.55 | 0.18 | 1.08 |
| 77 | 6.46 | F 96% | 0.46 | 0.83 | 0.65 | 0.65 |
| 78 | 6.56 | F 92% | 0.83 | 0.89 | 0.37 | 0.70 |
| 79 | 6.59 | F 95% | 1.13 | 0.48 | 0.52 | 0.71 |
| 80 | 6.76 | F 96% | 0.39 | 0.33 | 0.16 | 0.29 |
| 81 | 6.93 | F 94% | 0.19 | 0.14 | 0.51 | 0.28 |
| 82 | 6.98 | F 95% | 0.51 | 0.42 | 1.29 | 0.74 |
| 83 | 7.03 | F 96% | 0.91 | 0.68 | 0.79 | 0.79 |
| 84 | 7.07 | F 91% | 0.67 | 0.26 | 0.88 | 0.60 |
| 85 | 7.14 | F 94% | 0.41 | 0.40 | 0.56 | 0.46 |
| 86 | 7.25 | F 93% | 0.69 | 0.39 | 1.05 | 0.71 |
| 87 | 7.33 | F 88% | 0.43 | 0.40 | 0.95 | 0.59 |
| 88 | 7.37 | F 87% | 0.63 | 0.37 | 1.14 | 0.71 |
| 89 | 7.52 | F 88% | 0.44 | 0.35 | 0.53 | 0.44 |
| 90 | 7.67 | F 82% | 0.47 | 0.46 | 0.76 | 0.56 |
| 91 | 7.68 | F 87% | 1.17 | 0.53 | 1.43 | 1.04 |
| 92 | 7.72 | F 91% | 0.29 | 0.30 | 0.39 | 0.33 |
| 93 | 7.86 | F 90% | 0.49 | 0.17 | 0.44 | 0.37 |
| 94 | 7.91 | F 87% | 0.34 | 0.21 | 0.36 | 0.30 |
| 95 | 8.03 | F 98% | 0.48 | 0.36 | 0.43 | 0.42 |
| 96 | 8.18 | F 78% | 0.25 | 0.03 | 0.25 | 0.18 |
| 97 | 8.24 | F 94% | 0.36 | 0.15 | 0.43 | 0.31 |
| 98 | 8.41 | F 84% | 0.32 | 0.03 | 0.46 | 0.27 |
| 99 | 8.48 | F 82% | 0.50 | 0.06 | 0.68 | 0.42 |
| 100 | 8.58 | F 85% | 0.45 | 0.00 | 0.58 | 0.34 |
| 101 | 8.68 | F 85% | 0.63 | −0.06 | 0.21 | 0.26 |
| 102 | 8.81 | F 90% | 0.10 | 0.28 | 0.46 | 0.28 |
| 103 | 8.82 | F 82% | 0.34 | 0.24 | 0.23 | 0.27 |
| 104 | 8.89 | F 90% | 0.68 | 0.17 | 0.46 | 0.44 |
| 105 | 8.93 | F 85% | 0.25 | 0.24 | 0.56 | 0.35 |
| 106 | 9.08 | F 84% | −0.02 | 0.12 | 0.39 | 0.16 |
| 107 | 9.17 | F 80% | 0.81 | 0.34 | 0.64 | 0.60 |
| 108 | 9.24 | F 82% | 0.37 | 0.17 | 0.52 | 0.35 |
| 109 | 9.59 | F 83% | 0.04 | 0.27 | 0.60 | 0.31 |
| 110 | 9.79 | F 90% | 0.08 | 0.15 | 0.43 | 0.22 |
| 111 | 10.01 | F 57% | 0.37 | −0.14 | 0.24 | 0.16 |
| 112 | 10.09 | F 78% | 0.08 | 0.62 | 0.28 | 0.33 |
| 113 | 10.21 | F 86% | 0.08 | 0.26 | 0.77 | 0.37 |
| 114 | 10.27 | F 84% | 0.12 | 0.48 | 0.53 | 0.38 |
| 115 | 10.38 | F 78% | 0.43 | 0.16 | 0.76 | 0.45 |
| 116 | 10.54 | F 83% | −0.17 | 0.85 | 0.90 | 0.53 |
| 117 | 10.56 | F 83% | −0.10 | 0.30 | 0.76 | 0.32 |
| 118 | 10.76 | F 83% | −0.05 | 0.33 | 0.76 | 0.35 |
| 119 | 10.83 | F 80% | 0.57 | 0.26 | 0.47 | 0.44 |
| 120 | 11.20 | F 69% | 0.20 | 0.04 | 0.54 | 0.26 |
| 121 | 11.59 | F 89% | 1.39 | 0.03 | 0.76 | 0.73 |
| 122 | 11.75 | F 79% | 0.51 | 0.34 | 0.78 | 0.54 |
| 123 | 12.05 | F 85% | 0.21 | −0.10 | 0.26 | 0.12 |
| 124 | 12.23 | F 80% | 0.42 | 0.04 | 0.69 | 0.38 |
| 125 | 12.62 | F 97% | 0.73 | 0.46 | 0.87 | 0.69 |
| 126 | 13.64 | F 95% | 0.46 | 0.39 | 0.50 | 0.45 |
| 127 | 14.33 | F 93% | 0.44 | 0.42 | 1.30 | 0.72 |
| 128 | 14.55 | F 96% | 0.15 | 0.36 | 0.51 | 0.34 |
| 129 | 14.63 | F 91% | 0.05 | 0.15 | 0.61 | 0.27 |
| 130 | 14.70 | F 90% | 0.24 | 0.11 | 0.80 | 0.38 |
| 131 | 15.04 | F 97% | 0.41 | 0.37 | 0.18 | 0.32 |
| 132 | 15.10 | F 94% | 0.36 | 0.42 | 0.24 | 0.34 |
| 133 | 15.20 | F 94% | 0.52 | 0.16 | 0.36 | 0.35 |
| 134 | 15.33 | F 95% | 0.57 | 0.31 | 0.33 | 0.40 |
| 135 | 15.63 | F 92% | 0.48 | 0.36 | 0.08 | 0.31 |
| 136 | 15.85 | F 94% | 0.32 | 0.34 | 0.15 | 0.27 |
| 137 | 16.15 | F 95% | −0.05 | 0.27 | 0.39 | 0.21 |
| 138 | 16.32 | F 89% | 0.44 | 0.14 | 0.22 | 0.27 |
| 139 | 16.37 | F 94% | 0.48 | 0.31 | 0.41 | 0.40 |
| 140 | 16.47 | F 90% | 0.31 | 0.15 | 0.23 | 0.23 |
| 141 | 16.89 | F 91% | 0.00 | −0.01 | 0.49 | 0.16 |
| 142 | 17.21 | F 92% | 0.50 | 0.17 | 0.23 | 0.30 |
| 143 | 17.58 | F 92% | 0.46 | 0.15 | 0.22 | 0.28 |
| 144 | 17.73 | F 89% | 0.31 | 0.07 | 0.04 | 0.14 |
| 145 | 17.93 | F 92% | 0.32 | 0.16 | 0.06 | 0.18 |
| 146 | 18.16 | F 89% | 0.32 | 0.20 | 0.37 | 0.30 |
| 147 | 18.45 | F 73% | 0.30 | 0.28 | −0.09 | 0.16 |
| 148 | 18.55 | F 92% | 0.18 | 0.23 | 0.15 | 0.19 |
| 149 | 18.59 | F 94% | 0.22 | 0.20 | 0.18 | 0.20 |
| 150 | 18.85 | F 93% | 0.12 | 0.10 | −0.04 | 0.06 |
| 151 | 18.98 | F 88% | 0.46 | 0.12 | 0.25 | 0.28 |
| 152 | 19.21 | F 74% | 0.17 | 0.67 | 0.06 | 0.30 |
| 153 | 19.42 | F 87% | 0.25 | 0.13 | 0.05 | 0.14 |
| 154 | 19.57 | F 88% | 0.14 | 0.10 | −0.07 | 0.06 |
| 155 | 19.89 | F 90% | 0.16 | 0.22 | 0.28 | 0.22 |
| 156 | 19.97 | F 90% | 0.31 | 0.11 | 0.18 | 0.20 |
| 157 | 20.08 | F 85% | 0.13 | 0.10 | −0.10 | 0.04 |
| 158 | 20.14 | F 93% | 0.12 | 0.18 | 0.06 | 0.12 |
| 159 | 20.25 | F 80% | 0.26 | −0.02 | −0.44 | −0.07 |
| 160 | 20.57 | F 76% | 0.39 | −0.34 | −0.15 | −0.03 |
| 161 | 20.66 | F 74% | 0.66 | −0.65 | 0.01 | 0.01 |
| 162 | 21.20 | F 81% | −0.77 | 0.88 | 0.77 | 0.30 |
| 163 | 21.24 | F 83% | −0.10 | 0.55 | 0.46 | 0.30 |
| 164 | 21.28 | F 81% | 0.05 | −0.06 | 0.29 | 0.09 |
| 165 | 21.62 | F 80% | 0.04 | 0.02 | 0.12 | 0.06 |
| 166 | 21.92 | F 80% | 0.31 | 0.13 | 0.31 | 0.25 |
| 167 | 21.98 | F 78% | 0.04 | 0.18 | 0.25 | 0.16 |
| 168 | 22.83 | F 82% | 0.13 | 0.12 | 0.41 | 0.22 |

Over the whole mesh, with the branches numbered by frequency at each wave vector:

| Branch | Range (THz) | Mean γ | Its standard deviation | Heat capacity at 300 K (k) | Mostly |
| --- | --- | --- | --- | --- | --- |
| 1 | 0.16 to 0.60 | −2.33 | 2.70 | 1.000 | F 36% |
| 2 | 0.20 to 0.74 | 0.82 | 2.18 | 0.999 | F 42% |
| 3 | 0.33 to 0.84 | 0.76 | 1.50 | 0.999 | F 45% |
| 4 | 0.61 to 0.95 | 0.65 | 1.57 | 0.999 | F 44% |
| 5 | 0.75 to 1.01 | 0.67 | 0.94 | 0.998 | F 44% |
| 6 | 0.85 to 1.06 | 0.89 | 0.99 | 0.998 | F 42% |
| 7 | 0.93 to 1.14 | 1.04 | 0.84 | 0.998 | F 42% |
| 8 | 1.07 to 1.27 | 0.88 | 0.91 | 0.997 | F 41% |
| 9 | 1.15 to 1.31 | 0.88 | 0.57 | 0.997 | F 41% |
| 10 | 1.22 to 1.37 | 0.96 | 0.60 | 0.996 | F 42% |
| 11 | 1.29 to 1.45 | 0.86 | 0.60 | 0.996 | F 44% |
| 12 | 1.36 to 1.50 | 0.62 | 0.63 | 0.996 | F 44% |
| 13 | 1.44 to 1.60 | 0.74 | 0.56 | 0.995 | F 45% |
| 14 | 1.51 to 1.65 | 0.95 | 0.56 | 0.995 | F 47% |
| 15 | 1.57 to 1.72 | 0.97 | 0.47 | 0.994 | F 48% |
| 16 | 1.63 to 1.76 | 1.16 | 0.46 | 0.994 | F 50% |
| 17 | 1.70 to 1.84 | 1.17 | 0.44 | 0.993 | F 50% |
| 18 | 1.77 to 1.88 | 1.04 | 0.45 | 0.993 | F 53% |
| 19 | 1.84 to 1.96 | 1.36 | 0.53 | 0.992 | F 56% |
| 20 | 1.89 to 2.01 | 1.26 | 0.46 | 0.992 | F 55% |
| 21 | 1.95 to 2.06 | 1.36 | 0.46 | 0.991 | F 55% |
| 22 | 2.01 to 2.12 | 1.31 | 0.45 | 0.991 | F 56% |
| 23 | 2.09 to 2.17 | 1.11 | 0.35 | 0.990 | F 54% |
| 24 | 2.16 to 2.25 | 1.15 | 0.46 | 0.990 | F 60% |
| 25 | 2.22 to 2.33 | 0.85 | 0.40 | 0.989 | F 63% |
| 26 | 2.27 to 2.41 | 0.96 | 0.38 | 0.988 | F 60% |
| 27 | 2.34 to 2.45 | 1.08 | 0.40 | 0.988 | F 60% |
| 28 | 2.40 to 2.49 | 0.89 | 0.28 | 0.987 | F 62% |
| 29 | 2.48 to 2.59 | 1.05 | 0.31 | 0.986 | F 60% |
| 30 | 2.54 to 2.70 | 1.04 | 0.21 | 0.986 | F 62% |
| 31 | 2.61 to 2.76 | 0.91 | 0.19 | 0.985 | F 66% |
| 32 | 2.71 to 2.80 | 0.95 | 0.21 | 0.984 | F 65% |
| 33 | 2.76 to 2.86 | 0.91 | 0.23 | 0.983 | F 68% |
| 34 | 2.82 to 2.93 | 0.90 | 0.25 | 0.983 | F 70% |
| 35 | 2.91 to 3.04 | 0.77 | 0.21 | 0.982 | F 67% |
| 36 | 2.98 to 3.11 | 0.79 | 0.22 | 0.980 | F 71% |
| 37 | 3.07 to 3.22 | 0.77 | 0.20 | 0.979 | F 70% |
| 38 | 3.16 to 3.34 | 0.80 | 0.17 | 0.978 | F 71% |
| 39 | 3.24 to 3.40 | 0.89 | 0.22 | 0.977 | F 72% |
| 40 | 3.33 to 3.48 | 1.00 | 0.23 | 0.976 | F 70% |
| 41 | 3.39 to 3.55 | 0.98 | 0.20 | 0.975 | F 71% |
| 42 | 3.51 to 3.66 | 0.82 | 0.24 | 0.973 | F 74% |
| 43 | 3.59 to 3.73 | 0.85 | 0.21 | 0.972 | F 70% |
| 44 | 3.65 to 3.77 | 0.79 | 0.24 | 0.971 | F 73% |
| 45 | 3.73 to 3.82 | 0.66 | 0.20 | 0.970 | F 74% |
| 46 | 3.81 to 3.92 | 0.55 | 0.16 | 0.969 | F 77% |
| 47 | 3.89 to 3.98 | 0.28 | 0.25 | 0.968 | F 79% |
| 48 | 3.96 to 4.06 | 0.37 | 0.20 | 0.966 | F 81% |
| 49 | 4.04 to 4.14 | 0.46 | 0.15 | 0.965 | F 80% |
| 50 | 4.11 to 4.22 | 0.41 | 0.16 | 0.964 | F 76% |
| 51 | 4.21 to 4.32 | 0.52 | 0.23 | 0.962 | F 78% |
| 52 | 4.32 to 4.42 | 0.57 | 0.15 | 0.960 | F 76% |
| 53 | 4.35 to 4.48 | 0.63 | 0.13 | 0.959 | F 77% |
| 54 | 4.45 to 4.55 | 0.42 | 0.14 | 0.958 | F 81% |
| 55 | 4.51 to 4.63 | 0.56 | 0.12 | 0.957 | F 84% |
| 56 | 4.59 to 4.69 | 0.79 | 0.20 | 0.955 | F 80% |
| 57 | 4.69 to 4.76 | 0.75 | 0.23 | 0.954 | F 81% |
| 58 | 4.76 to 4.89 | 0.60 | 0.18 | 0.952 | F 84% |
| 59 | 4.82 to 4.97 | 0.81 | 0.17 | 0.950 | F 85% |
| 60 | 4.98 to 5.03 | 0.61 | 0.09 | 0.948 | F 90% |
| 61 | 5.04 to 5.14 | 0.72 | 0.10 | 0.947 | F 86% |
| 62 | 5.11 to 5.27 | 0.55 | 0.15 | 0.945 | F 86% |
| 63 | 5.20 to 5.33 | 0.53 | 0.11 | 0.943 | F 87% |
| 64 | 5.28 to 5.41 | 0.58 | 0.08 | 0.941 | F 87% |
| 65 | 5.37 to 5.50 | 0.66 | 0.08 | 0.939 | F 87% |
| 66 | 5.47 to 5.60 | 0.82 | 0.10 | 0.937 | F 87% |
| 67 | 5.57 to 5.70 | 0.87 | 0.12 | 0.935 | F 85% |
| 68 | 5.68 to 5.82 | 0.76 | 0.10 | 0.933 | F 85% |
| 69 | 5.81 to 5.86 | 0.64 | 0.08 | 0.931 | F 92% |
| 70 | 5.85 to 5.94 | 0.62 | 0.07 | 0.929 | F 92% |
| 71 | 5.95 to 6.00 | 0.46 | 0.07 | 0.927 | F 91% |
| 72 | 6.00 to 6.03 | 0.45 | 0.07 | 0.926 | F 90% |
| 73 | 6.09 to 6.19 | 0.69 | 0.15 | 0.923 | F 93% |
| 74 | 6.15 to 6.29 | 0.80 | 0.15 | 0.921 | F 91% |
| 75 | 6.27 to 6.36 | 0.96 | 0.14 | 0.919 | F 88% |
| 76 | 6.31 to 6.44 | 0.86 | 0.11 | 0.918 | F 90% |
| 77 | 6.39 to 6.49 | 0.66 | 0.09 | 0.916 | F 92% |
| 78 | 6.52 to 6.59 | 0.80 | 0.17 | 0.913 | F 92% |
| 79 | 6.57 to 6.65 | 0.74 | 0.16 | 0.912 | F 94% |
| 80 | 6.73 to 6.78 | 0.30 | 0.04 | 0.908 | F 94% |
| 81 | 6.89 to 6.97 | 0.37 | 0.07 | 0.904 | F 95% |
| 82 | 6.95 to 7.06 | 0.68 | 0.09 | 0.902 | F 94% |
| 83 | 7.01 to 7.10 | 0.64 | 0.07 | 0.900 | F 95% |
| 84 | 7.08 to 7.14 | 0.64 | 0.07 | 0.899 | F 93% |
| 85 | 7.14 to 7.18 | 0.54 | 0.05 | 0.898 | F 93% |
| 86 | 7.23 to 7.28 | 0.40 | 0.15 | 0.895 | F 94% |
| 87 | 7.28 to 7.39 | 0.64 | 0.28 | 0.893 | F 86% |
| 88 | 7.36 to 7.47 | 0.81 | 0.20 | 0.891 | F 86% |
| 89 | 7.49 to 7.56 | 0.65 | 0.14 | 0.888 | F 88% |
| 90 | 7.57 to 7.70 | 0.74 | 0.14 | 0.884 | F 87% |
| 91 | 7.67 to 7.77 | 0.47 | 0.11 | 0.882 | F 88% |
| 92 | 7.73 to 7.82 | 0.42 | 0.11 | 0.881 | F 89% |
| 93 | 7.82 to 7.90 | 0.45 | 0.08 | 0.878 | F 89% |
| 94 | 7.90 to 8.03 | 0.42 | 0.07 | 0.875 | F 89% |
| 95 | 8.02 to 8.05 | 0.39 | 0.04 | 0.873 | F 97% |
| 96 | 8.13 to 8.25 | 0.26 | 0.07 | 0.869 | F 81% |
| 97 | 8.21 to 8.31 | 0.34 | 0.05 | 0.867 | F 88% |
| 98 | 8.33 to 8.41 | 0.28 | 0.05 | 0.863 | F 83% |
| 99 | 8.43 to 8.52 | 0.32 | 0.08 | 0.860 | F 83% |
| 100 | 8.52 to 8.61 | 0.30 | 0.03 | 0.857 | F 85% |
| 101 | 8.60 to 8.68 | 0.28 | 0.03 | 0.855 | F 87% |
| 102 | 8.72 to 8.84 | 0.32 | 0.06 | 0.850 | F 86% |
| 103 | 8.82 to 8.88 | 0.26 | 0.04 | 0.848 | F 86% |
| 104 | 8.88 to 8.94 | 0.45 | 0.05 | 0.847 | F 88% |
| 105 | 8.93 to 9.03 | 0.39 | 0.07 | 0.844 | F 84% |
| 106 | 9.01 to 9.08 | 0.27 | 0.06 | 0.842 | F 83% |
| 107 | 9.09 to 9.17 | 0.41 | 0.07 | 0.839 | F 81% |
| 108 | 9.21 to 9.31 | 0.38 | 0.04 | 0.836 | F 83% |
| 109 | 9.57 to 9.65 | 0.35 | 0.02 | 0.824 | F 80% |
| 110 | 9.76 to 9.79 | 0.25 | 0.02 | 0.819 | F 91% |
| 111 | 9.88 to 10.03 | 0.23 | 0.04 | 0.814 | F 60% |
| 112 | 10.08 to 10.14 | 0.29 | 0.04 | 0.808 | F 85% |
| 113 | 10.15 to 10.23 | 0.30 | 0.05 | 0.805 | F 80% |
| 114 | 10.24 to 10.30 | 0.35 | 0.04 | 0.802 | F 81% |
| 115 | 10.32 to 10.43 | 0.52 | 0.06 | 0.799 | F 79% |
| 116 | 10.54 to 10.58 | 0.34 | 0.04 | 0.792 | F 86% |
| 117 | 10.56 to 10.65 | 0.53 | 0.05 | 0.791 | F 83% |
| 118 | 10.76 to 10.80 | 0.36 | 0.02 | 0.785 | F 83% |
| 119 | 10.83 to 10.94 | 0.43 | 0.01 | 0.782 | F 81% |
| 120 | 11.20 to 11.23 | 0.28 | 0.01 | 0.770 | F 70% |
| 121 | 11.53 to 11.63 | 0.72 | 0.01 | 0.757 | F 90% |
| 122 | 11.72 to 11.81 | 0.57 | 0.02 | 0.751 | F 79% |
| 123 | 12.02 to 12.08 | 0.13 | 0.03 | 0.740 | F 86% |
| 124 | 12.22 to 12.26 | 0.34 | 0.03 | 0.733 | F 79% |
| 125 | 12.61 to 12.73 | 0.70 | 0.02 | 0.718 | F 97% |
| 126 | 13.63 to 13.77 | 0.52 | 0.08 | 0.681 | F 96% |
| 127 | 14.26 to 14.42 | 0.65 | 0.09 | 0.657 | F 93% |
| 128 | 14.39 to 14.61 | 0.32 | 0.04 | 0.650 | F 94% |
| 129 | 14.51 to 14.68 | 0.31 | 0.03 | 0.647 | F 93% |
| 130 | 14.59 to 14.81 | 0.32 | 0.03 | 0.643 | F 92% |
| 131 | 14.68 to 15.02 | 0.33 | 0.02 | 0.639 | F 94% |
| 132 | 14.84 to 15.11 | 0.30 | 0.03 | 0.633 | F 94% |
| 133 | 15.11 to 15.28 | 0.38 | 0.02 | 0.625 | F 94% |
| 134 | 15.31 to 15.47 | 0.40 | 0.05 | 0.619 | F 97% |
| 135 | 15.48 to 15.66 | 0.35 | 0.02 | 0.611 | F 94% |
| 136 | 15.66 to 15.84 | 0.33 | 0.04 | 0.605 | F 95% |
| 137 | 16.03 to 16.15 | 0.22 | 0.02 | 0.592 | F 94% |
| 138 | 16.26 to 16.33 | 0.38 | 0.08 | 0.584 | F 91% |
| 139 | 16.34 to 16.42 | 0.30 | 0.05 | 0.581 | F 93% |
| 140 | 16.43 to 16.61 | 0.21 | 0.05 | 0.577 | F 94% |
| 141 | 16.88 to 17.07 | 0.19 | 0.03 | 0.559 | F 90% |
| 142 | 17.15 to 17.27 | 0.30 | 0.03 | 0.551 | F 89% |
| 143 | 17.52 to 17.61 | 0.23 | 0.02 | 0.538 | F 93% |
| 144 | 17.62 to 17.82 | 0.17 | 0.02 | 0.533 | F 93% |
| 145 | 17.85 to 17.97 | 0.27 | 0.04 | 0.526 | F 89% |
| 146 | 18.00 to 18.24 | 0.30 | 0.02 | 0.519 | F 88% |
| 147 | 18.46 to 18.58 | 0.14 | 0.02 | 0.504 | F 89% |
| 148 | 18.52 to 18.62 | 0.17 | 0.02 | 0.502 | F 93% |
| 149 | 18.60 to 18.87 | 0.11 | 0.05 | 0.496 | F 89% |
| 150 | 18.82 to 18.99 | 0.16 | 0.05 | 0.491 | F 87% |
| 151 | 18.93 to 19.07 | 0.23 | 0.02 | 0.487 | F 85% |
| 152 | 19.11 to 19.25 | 0.24 | 0.02 | 0.482 | F 84% |
| 153 | 19.32 to 19.50 | 0.05 | 0.05 | 0.472 | F 84% |
| 154 | 19.57 to 19.71 | 0.18 | 0.08 | 0.466 | F 84% |
| 155 | 19.71 to 19.96 | 0.15 | 0.06 | 0.460 | F 85% |
| 156 | 19.91 to 20.08 | 0.14 | 0.06 | 0.453 | F 88% |
| 157 | 20.06 to 20.13 | 0.02 | 0.08 | 0.451 | F 88% |
| 158 | 20.13 to 20.20 | 0.14 | 0.05 | 0.449 | F 94% |
| 159 | 20.27 to 20.51 | −0.06 | 0.04 | 0.440 | F 78% |
| 160 | 20.57 to 20.74 | 0.08 | 0.05 | 0.433 | F 78% |
| 161 | 20.68 to 20.98 | 0.03 | 0.05 | 0.425 | F 78% |
| 162 | 21.00 to 21.20 | 0.27 | 0.03 | 0.418 | F 83% |
| 163 | 21.27 to 21.44 | 0.11 | 0.05 | 0.410 | F 79% |
| 164 | 21.31 to 21.64 | 0.18 | 0.04 | 0.404 | F 80% |
| 165 | 21.56 to 21.84 | 0.12 | 0.03 | 0.399 | F 79% |
| 166 | 21.89 to 22.08 | 0.19 | 0.02 | 0.390 | F 78% |
| 167 | 21.98 to 22.22 | 0.20 | 0.02 | 0.386 | F 77% |
| 168 | 22.77 to 22.88 | 0.22 | 0.00 | 0.365 | F 81% |

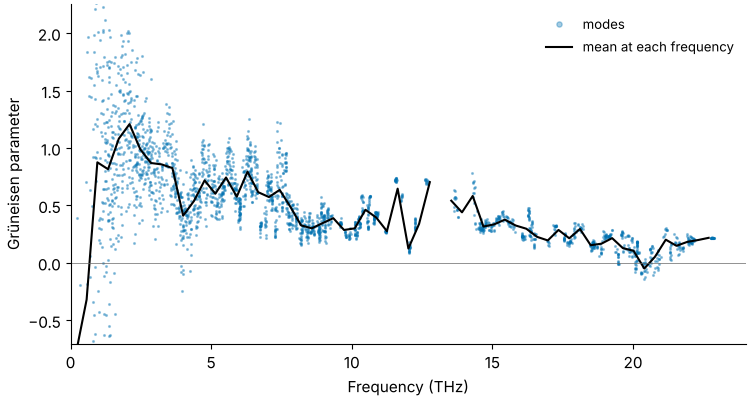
The volume Grüneisen parameters of 2,500 modes of S105 picked at random from the mesh, of which 37 lie outside the plot. A positive one softens as the crystal swells. Modes with a negative one hold 3.1% of the heat capacity at 300 K.

#### Expansion to first order

Warming at a fixed cell builds up a thermal pressure, positive in compression, whose slope with temperature is Σ c·γᵢ/V over the modes, where c is a mode's heat capacity. Letting the cell yield turns that into α = S·Σ c·γ/V. At 300 K, Cv = 2.4551 k per atom and V = 14.870 Å³ per atom, so Cv/V = 2.2795 MPa/K.

| Direction | γ, weighted by heat capacity | Thermal pressure's slope (MPa/K) | α (10⁻⁶/K) |
| --- | --- | --- | --- |
| xx | 0.445 | 1.014 | −0.44 |
| yy | 0.491 | 1.118 | 24.02 |
| zz | 0.824 | 1.877 | 34.58 |
| yz | −0.018 | −0.041 | −12.26 |
| xz | −0.032 | −0.073 | −7.36 |
| xy | −0.020 | −0.045 | 4.92 |

The first three add up to a volume coefficient of 58.2×10⁻⁶/K, and the shears are engineering strains. The tensor's principal values are −1.0, 21.2, 37.9×10⁻⁶/K. Zero-point motion alone swells the static cell by 0.93% in volume. The heat capacity at constant pressure adds T·V·α·C·α, which is 0.0298 k per atom at 300 K.

| T (K) | γ = αBV/Cv | α along a (10⁻⁶/K) | along b | along c | α volume | Volume over the static one (%) | Cp (J/(K mol of atoms)) |
| --- | --- | --- | --- | --- | --- | --- | --- |
| 30 | 0.712 | −6.71 | 2.72 | 15.75 | 11.38 | 0.935 | 3.108 |
| 40 | 0.754 | −7.79 | 6.94 | 18.72 | 17.25 | 0.950 | 4.454 |
| 50 | 0.757 | −8.34 | 10.44 | 21.03 | 22.32 | 0.970 | 5.740 |
| 75 | 0.725 | −8.10 | 16.01 | 25.38 | 32.18 | 1.039 | 8.654 |
| 100 | 0.688 | −6.95 | 18.80 | 28.49 | 39.11 | 1.128 | 11.089 |
| 125 | 0.658 | −5.70 | 20.31 | 30.76 | 44.11 | 1.232 | 13.100 |
| 150 | 0.633 | −4.55 | 21.19 | 32.43 | 47.83 | 1.348 | 14.781 |
| 200 | 0.596 | −2.69 | 22.14 | 34.63 | 52.89 | 1.600 | 17.404 |
| 250 | 0.571 | −1.35 | 22.61 | 35.95 | 56.07 | 1.873 | 19.293 |
| 300 | 0.554 | −0.40 | 22.88 | 36.80 | 58.16 | 2.159 | 20.661 |
| 350 | 0.542 | 0.27 | 23.05 | 37.36 | 59.60 | 2.454 | 21.663 |
| 400 | 0.534 | 0.76 | 23.17 | 37.76 | 60.61 | 2.755 | 22.413 |
| 450 | 0.528 | 1.12 | 23.26 | 38.04 | 61.35 | 3.060 | 22.987 |
| 500 | 0.524 | 1.39 | 23.32 | 38.26 | 61.91 | 3.368 | 23.436 |
| 600 | 0.518 | 1.77 | 23.40 | 38.55 | 62.67 | 3.991 | 24.091 |
| 700 | 0.514 | 2.01 | 23.45 | 38.73 | 63.14 | 4.620 | 24.546 |
| 800 | 0.512 | 2.17 | 23.49 | 38.85 | 63.46 | 5.253 | 24.886 |

Under 30 K the mesh is too coarse for the few modes that count. By 900 K the strain from warming has passed 1.7% in the mean or 3% in one direction, and a theory of first order gives no value.

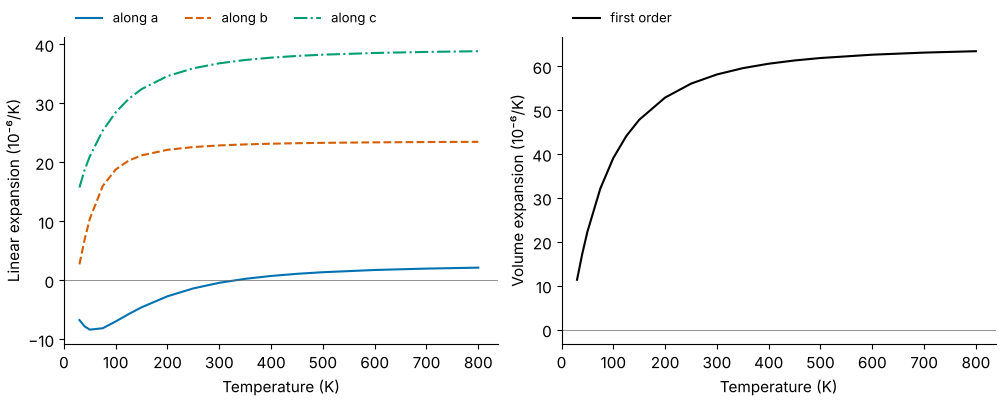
The coefficients of thermal expansion of S105, along the conventional cell's axes to first order (left) and of its volume (right). The first-order curves end before the strain from warming passes 1.7% in the mean or 3% in one direction.

#### The quasi-harmonic approximation over volume

At each of these volumes the cell's shape and the atoms were relaxed in the static potential, and the phonons were calculated again. Energies are in meV per atom, the static one being measured from the static minimum.

| Change (%) | Volume (Å³/atom) | Static energy | Static pressure (GPa) | Lowest mode (THz) | Mean (THz) | Phonons' free energy at 0 K | 300 K | 600 K | 900 K | In the fit |
| --- | --- | --- | --- | --- | --- | --- | --- | --- | --- | --- |
| −3.5 | 14.349 | 1.12 | 0.672 | 0.28i | 8.848 | 54.89 | 11.28 | −98.45 | −245.84 | no |
| −2.0 | 14.573 | 0.43 | 0.465 | 0.30i | 8.820 | 54.72 | 10.87 | −99.22 | −247.00 | no |
| −1.0 | 14.721 | 0.10 | 0.227 | 0.17 | 8.797 | 54.57 | 10.61 | −99.84 | −248.04 | no |
| 0.0 | 14.870 | 0.00 | 0.000 | 0.16 | 8.766 | 54.38 | 10.20 | −100.58 | −249.14 | no |
| 1.0 | 15.019 | 0.10 | −0.207 | 0.17 | 8.736 | 54.20 | 9.72 | −101.47 | −250.45 | no |
| 2.0 | 15.167 | 0.38 | −0.396 | 0.27i | 8.706 | 54.01 | 9.11 | −102.63 | −252.15 | no |
| 3.5 | 15.390 | 1.10 | −0.639 | 0.15 | 8.669 | 53.78 | 8.53 | −103.71 | −253.77 | no |
| 5.0 | 15.613 | 2.14 | −0.854 | 0.03i | 8.632 | 53.55 | 7.80 | −105.11 | −255.84 | no |
| 7.0 | 15.911 | 3.33 | −1.018 | 0.15 | 8.604 | 53.37 | 7.59 | −105.47 | −256.37 | no |
| 9.5 | 16.283 | 6.02 | −1.293 | 0.13 | 8.553 | 53.06 | 6.60 | −107.34 | −259.15 | no |

Modes that are imaginary or under 0.1 THz are left out of the sums, and take their entropy with them. So the fit uses the longest run of volumes round the static one in which a real lowest mode keeps a third of its frequency, the share that is left out changes by under 0.05%, the cell relaxed, and the results lie on smooth curves.

Fewer than five volumes remain, or the least free energy lies outside them even at 0 K, so this route gives no value.

#### Error bars

The first-order calculation was repeated with a supercell of 1176 atoms, a mesh of 6×6×4 and strains of ±1.0%. Its lowest mode is 0.11i THz. At 300 K the two runs give the following.

| Run | α along a (10⁻⁶/K) | along b | along c | α volume | γ = αBV/Cv | Static B (GPa) | Cp (J/(K mol of atoms)) | Entropy (J/(K mol of atoms)) |
| --- | --- | --- | --- | --- | --- | --- | --- | --- |
| Main | −0.40 | 22.88 | 36.80 | 58.16 | 0.55 | 21.71 | 20.66 | 27.23 |
| Repeated | −42.40 | 76.21 | 31.14 | 67.72 | 0.64 | 21.38 | 20.81 | 27.23 |

| Value | Source | Arithmetic | Change |
| --- | --- | --- | --- |
| Volume expansion, first order (10⁻⁶/K) | supercell, mesh and strain | 67.72 − 58.16 | 9.56 |
| Grüneisen parameter, αBV/Cv | supercell, mesh and strain | 0.64 − 0.55 | 0.09 |
| Cp (J/(K mol of atoms)) | supercell, mesh and strain | 20.81 − 20.66 | 0.15 |
| Cp (J/(K mol of atoms)) | the expansion's bar | 2 × 9.56/60.08 × 0.25, which is Cp − Cv; 60.08 is the sum of the principal expansions without their signs | 0.08 |
| Vibrational entropy (J/(K mol of atoms)) | supercell, mesh and strain | 27.23 − 27.23 | 0.00 |
| Static bulk modulus (GPa) | supercell, mesh and strain | 21.38 − 21.71 | −0.33 |

A value's bar is the root of the sum of the squares of its changes, and at least one in the last place that is printed.

### The polymorph's values

| At 300 K | Value | Error bar | The bar covers |
| --- | --- | --- | --- |
| Volume expansion, first order (10⁻⁶/K) | 58.2 | ±9.6 | supercell, mesh and strain |
| Grüneisen parameter, αBV/Cv | 0.55 | ±0.09 | supercell, mesh and strain |
| Cp (J/(K mol of atoms)) | 20.66 | ±0.17 | supercell, mesh and strain; the expansion's bar |
| Vibrational entropy (J/(K mol of atoms)) | 27.23 | ±0.01 | supercell, mesh and strain |
| Static bulk modulus (GPa) | 21.7 | ±0.3 | supercell, mesh and strain |
| Cp (J/(g K)) | 0.447 | ±0.004 | supercell, mesh and strain; the expansion's bar |
| Debye temperature of the hot limit, from the mean square frequency (K) | 668 | not calculated | nothing |

The linear expansion of S105 at 300 K, to first order and in 10⁻⁶/K, is:

| Run | Along a | Along b | Along c | Least principal value | Middle | Greatest |
| --- | --- | --- | --- | --- | --- | --- |
| Main | −0.4 | 22.9 | 36.8 | −1.0 | 21.2 | 37.9 |
| Repeated with other settings | −42.4 | 76.2 | 31.1 | −42.5 | 31.2 | 79.0 |

As a test, six supercells were drawn from the harmonic phonons' own distribution of displacements, with zero-point motion. This is the rms force that the harmonic constants miss in them, as a share of the whole, at the first of 100, 300 and 600 K where it passes 40%. The test's supercell is smaller than the phonons', and has harmonic constants of its own. A large share need not shift an element's mean frequency much.

| T (K) | All atoms of S105 | F | Ge | Ru | Hg | Pb |
| --- | --- | --- | --- | --- | --- | --- |
| 300 | 39% | 42% | 30% | 31% | 44% | 43% |
| 600 | 51% | 55% | 42% | 40% | 65% | 49% |

No bar covers anharmonicity beyond the quasi-harmonic level or the functional's error. The two runs' linear values differ by over half of their range, so the anisotropy isn't resolved. For S105 the route over volume gave too little to compare with, so the expansion's bar lacks the two theories' difference, which may be its largest part. The potential has no spins, so magnetic order, its heat capacity and its coupling to the lattice are left out. In S105 51% of the rms force at 600 K isn't harmonic, so its values at that temperature and above are rough. For Hg in S105 44% of the rms force isn't harmonic at 300 K, so that element's motion is rough from there. No separate long-range electric term is added to the phonons, so the splitting of longitudinal from transverse optical modes is missing at Γ and rough near it. Values above room temperature assume that the phase survives.



Further known sources of error: the size of the finite steps or strains.

## Inelastic neutron scattering of polymorph S105

The phonons here are calculated in the learned interatomic potential that was used for the structure search.

A neutron that creates a phonon loses that phonon's energy, so the scattering at each momentum transfer Q maps the spectrum. For one mode of angular frequency ω and eigenvector e, the strength is |Σ b·exp(−Q·U·Q/2)·(Q·e)/√m|²·(n + 1)·ħ/(2ω). Σ runs over the primitive cell's N atoms, b is the natural element's coherent scattering length in pymatgen's table, U the atom's mean square displacement, m its mass and n the mode's occupation. The dynamical matrix is taken at Q with the atoms' positions in its phases, so e already holds the phase factor through which the atoms interfere. S(Q, E) is the sum of the strengths in an energy bin, averaged over the directions of Q, and divided by N and by the bin's width. Modes under 0.1 THz are left out.

### Polymorph S105

The phonons are the learned potential's, from a supercell of 3136 atoms. In each of 40 shells of Q, 0.25 1/Å thick, 100 vectors were drawn at random. The table gives S(Q, E) in thousandths of fm² per meV and atom, averaged over ranges of Q in 1/Å. Empty rows are skipped. Below the optical modes the scattering comes from few of the vectors, and is the least sure. Warming fills the low modes, but its thermal factor also weakens every one-phonon line, so the warm spectrum can lie under the cold one at high energies.

| Energy (meV) | 20 K, Q 0 to 2 | 20 K, Q 2 to 4 | 20 K, Q 4 to 6 | 20 K, Q 6 to 8 | 20 K, Q 8 to 10 | 300 K, Q 2 to 10 |
| --- | --- | --- | --- | --- | --- | --- |
| 0.0 to 2.5 | 5.5 | 57.3 | 134.9 | 223.2 | 365.8 | 663.3 |
| 2.5 to 4.9 | 9.2 | 99.8 | 248.3 | 423.0 | 589.0 | 746.4 |
| 4.9 to 7.4 | 6.6 | 72.5 | 174.5 | 305.5 | 411.4 | 375.2 |
| 7.4 to 9.8 | 5.3 | 61.3 | 154.3 | 262.2 | 349.3 | 234.5 |
| 9.8 to 12.3 | 4.0 | 44.7 | 114.3 | 186.8 | 254.7 | 141.6 |
| 12.3 to 14.8 | 2.8 | 31.4 | 77.6 | 126.6 | 169.7 | 81.9 |
| 14.8 to 17.2 | 3.3 | 33.9 | 82.2 | 136.3 | 181.0 | 74.8 |
| 17.2 to 19.7 | 2.8 | 27.1 | 65.9 | 112.3 | 147.8 | 56.0 |
| 19.7 to 22.1 | 2.1 | 21.5 | 51.7 | 88.0 | 117.4 | 41.4 |
| 22.1 to 24.6 | 2.3 | 20.0 | 48.8 | 83.0 | 111.0 | 37.4 |
| 24.6 to 27.1 | 2.6 | 19.7 | 47.4 | 79.2 | 111.4 | 32.6 |
| 27.1 to 29.5 | 2.6 | 17.0 | 42.7 | 70.5 | 95.6 | 24.0 |
| 29.5 to 32.0 | 2.5 | 14.8 | 36.7 | 63.4 | 85.2 | 22.0 |
| 32.0 to 34.4 | 2.5 | 12.9 | 31.4 | 55.7 | 76.2 | 18.9 |
| 34.4 to 36.9 | 2.5 | 12.5 | 30.6 | 55.7 | 74.5 | 17.7 |
| 36.9 to 39.4 | 1.5 | 7.1 | 17.8 | 32.0 | 43.9 | 10.6 |
| 39.4 to 41.8 | 1.1 | 5.6 | 14.1 | 26.2 | 36.3 | 9.3 |
| 41.8 to 44.3 | 1.7 | 8.2 | 21.6 | 38.0 | 53.5 | 13.6 |
| 44.3 to 46.7 | 0.8 | 4.1 | 10.8 | 20.2 | 28.7 | 7.3 |
| 46.7 to 49.2 | 0.5 | 2.7 | 7.3 | 13.4 | 19.1 | 5.2 |
| 49.2 to 51.7 | 0.5 | 2.6 | 6.8 | 13.1 | 17.5 | 5.0 |
| 51.7 to 54.1 | 0.2 | 1.4 | 3.6 | 6.4 | 8.4 | 2.2 |
| 54.1 to 56.6 | 0.1 | 0.6 | 1.8 | 2.7 | 4.0 | 1.0 |
| 56.6 to 59.0 | 0.1 | 0.8 | 1.9 | 3.3 | 4.2 | 1.2 |
| 59.0 to 61.5 | 0.7 | 5.7 | 15.0 | 25.2 | 37.4 | 9.6 |
| 61.5 to 64.0 | 0.3 | 3.8 | 9.6 | 15.6 | 24.3 | 6.1 |
| 64.0 to 66.4 | 0.3 | 2.7 | 6.9 | 11.5 | 17.2 | 4.3 |
| 66.4 to 68.9 | 0.6 | 4.1 | 10.1 | 16.8 | 25.3 | 6.1 |
| 68.9 to 71.3 | 0.3 | 1.8 | 4.9 | 8.0 | 12.1 | 2.9 |
| 71.3 to 73.8 | 0.3 | 2.0 | 5.3 | 9.2 | 13.3 | 2.9 |
| 73.8 to 76.3 | 0.4 | 1.8 | 4.6 | 8.1 | 12.1 | 2.6 |
| 76.3 to 78.7 | 1.0 | 4.2 | 10.7 | 17.9 | 26.2 | 5.4 |
| 78.7 to 81.2 | 0.6 | 2.5 | 6.2 | 10.3 | 16.2 | 3.7 |
| 81.2 to 83.6 | 1.1 | 3.6 | 9.5 | 16.7 | 25.0 | 5.6 |
| 83.6 to 86.1 | 0.4 | 1.8 | 4.4 | 7.7 | 12.0 | 2.5 |
| 86.1 to 88.6 | 0.5 | 2.2 | 5.2 | 9.4 | 14.4 | 3.0 |
| 88.6 to 91.0 | 0.4 | 2.1 | 4.7 | 8.1 | 12.2 | 2.3 |
| 91.0 to 93.5 | 0.2 | 1.0 | 2.2 | 3.8 | 6.1 | 1.1 |
| 93.5 to 95.9 | 0.2 | 0.7 | 1.7 | 2.9 | 4.2 | 0.7 |

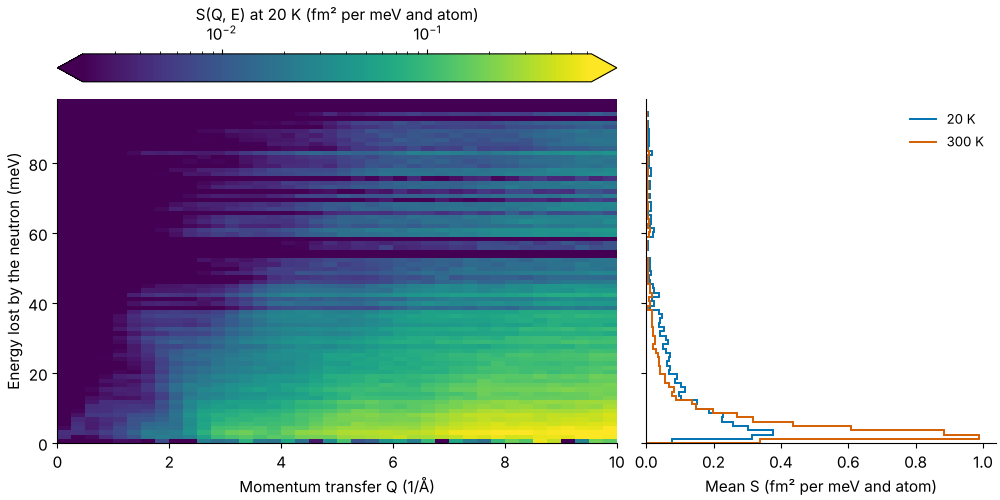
The coherent one-phonon scattering by a powder of S105 at 20 K (left, on a logarithmic scale), and its mean over Q from 2 to 10 1/Å at two temperatures (right). The speckle comes from sampling 100 vectors in each shell of Q.

These are the peaks of the mean spectrum at 20 K. A peak is a bin, 1.23 meV wide, that stands over three combined standard errors above the dip between it and any higher one. The search starts after the first bin that lies wholly above 0.1 THz, and at most the ten highest are listed.

| Energy (meV) | THz | S (fm² per meV and atom) | Standard error of S over ten batches of directions |
| --- | --- | --- | --- |
| 3.1 | 0.74 | 0.3779 | ±0.0039 |
| 15.4 | 3.72 | 0.1137 | ±0.0017 |
| 19.1 | 4.61 | 0.0910 | ±0.0011 |
| 25.2 | 6.10 | 0.0697 | ±0.0006 |
| 28.9 | 6.99 | 0.0646 | ±0.0006 |
| 32.6 | 7.88 | 0.0515 | ±0.0006 |
| 36.3 | 8.77 | 0.0459 | ±0.0005 |
| 40.0 | 9.67 | 0.0240 | ±0.0003 |
| 42.4 | 10.26 | 0.0373 | ±0.0004 |
| 60.9 | 14.72 | 0.0222 | ±0.0003 |

### Limits

As a test, six supercells were drawn from the harmonic phonons' own distribution of displacements, with zero-point motion. This is the rms force that the harmonic constants miss in them, as a share of the whole, at the first of 100, 300 and 600 K where it passes 40%. The test's supercell is smaller than the phonons', and has harmonic constants of its own. A large share need not shift an element's mean frequency much.

| T (K) | All atoms of S105 | F | Ge | Ru | Hg | Pb |
| --- | --- | --- | --- | --- | --- | --- |
| 300 | 39% | 42% | 30% | 31% | 44% | 43% |
| 600 | 51% | 55% | 42% | 40% | 65% | 49% |

The bars cover the sampling alone. Incoherent scattering, absorption, scattering by several phonons and the modes' widths are left out, as is which Q and E an instrument can reach. In S105 51% of the rms force at 600 K isn't harmonic, so its values at that temperature and above are rough. For Hg in S105 44% of the rms force isn't harmonic at 300 K, so that element's motion is rough from there. No separate long-range electric term is added to the phonons, so the splitting of longitudinal from transverse optical modes is missing at Γ and rough near it. Neutrons are strongly absorbed by natural Hg, and that absorption is left out. The potential has no spins, and magnetic scattering is left out.

## Powder patterns and thermal motion of polymorph S105

DFT here is VASP in r²SCAN+rVV10.

The phonons here are calculated in the learned interatomic potential that was used for the structure search.

A powder pattern is how a laboratory would recognise the phase. The lines' places follow from the cell by Bragg's law, λ = 2d sin θ, and their strengths from the structure factor F = Σ f·exp(−2π² g·U·g)·exp(2πi g·r), summed over the atoms. Here g is the reciprocal vector of length 1/d, r an atom's place, U its tensor of mean square displacements, and f its scattering strength. For X-rays f starts at the atomic number and falls with sin θ/λ, and for neutrons it's a fixed length, which doesn't grow with the atomic number. Both come from standard tables for neutral, natural atoms. The wavelength is set to λ = 1.5406 Å (copper Kα₁) throughout.

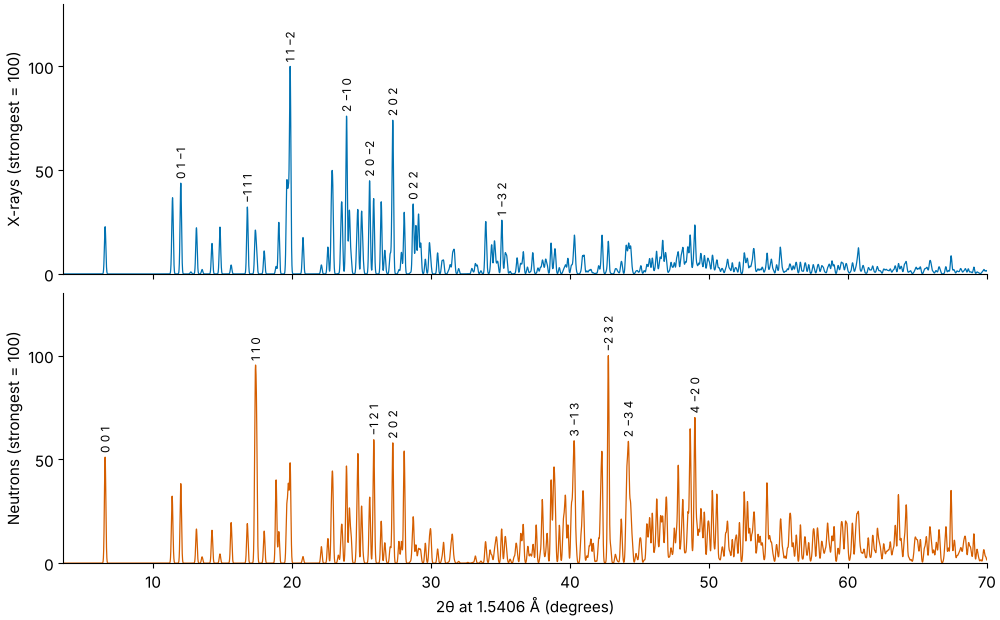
The calculated powder pattern of S105, for X-rays (top) and neutrons (bottom). Lines are given a full width of 0.12°, and some strong peaks are labelled, in the conventional cell of S105, by the reflection that adds the most at their top.

### Polymorph S105

DFT's static cell, in P1, has a = 7.866, b = 7.930 and c = 13.590 Å, with α = 100.7°, β = 92.3° and γ = 98.5°. The thermal strain comes from the learned potential's phonons in twelve strained cells. To first order it is the elastic compliance times Σ E·γ/V, where E is a mode's energy with its zero-point part, γ its Grüneisen tensor and V the volume. At 300 K that gives 0.19%, 0.73% and 1.26% along a, b and c. The cell then has a = 7.881, b = 7.988 and c = 13.762 Å, with α = 100.8°, β = 92.4° and γ = 98.3°, which is 2.2% larger in volume. The fractional coordinates are left as DFT's.

#### Thermal motion

An atom of mass m has U = Σ E·e·e*/(m·ω²), averaged over the mesh's wave vectors and summed over the branches, where E is a mode's energy with its zero-point part and e the atom's part of its eigenvector. These come from the learned potential's harmonic phonons, on a mesh of 8×8×4. A finite mesh misses a little of the longest waves' motion. At 300 K the distinct sites have the following, in Å², with B = 8π²U for the mean.

| Element and Wyckoff letter | x | y | z | Least U | Middle | Greatest | Mean U | B |
| --- | --- | --- | --- | --- | --- | --- | --- | --- |
| F a | 0.7421 | 0.4940 | 0.8339 | 0.0111 | 0.0310 | 0.0535 | 0.0319 | 2.52 |
| F a | 0.8529 | 0.1174 | 0.2925 | 0.0141 | 0.0178 | 0.0329 | 0.0216 | 1.71 |
| F a | 0.9266 | 0.9741 | 0.6618 | 0.0242 | 0.0412 | 0.0666 | 0.0440 | 3.48 |
| F a | 0.1878 | 0.4908 | 0.1926 | 0.0162 | 0.0286 | 0.0312 | 0.0253 | 2.00 |
| F a | 0.5100 | 0.7132 | 0.5192 | 0.0134 | 0.0206 | 0.0353 | 0.0231 | 1.82 |
| F a | 0.9233 | 0.7794 | 0.2941 | 0.0187 | 0.0228 | 0.0299 | 0.0238 | 1.88 |
| F a | 0.5223 | 0.6698 | 0.9676 | 0.0146 | 0.0238 | 0.0432 | 0.0272 | 2.15 |
| F a | 0.5635 | 0.1947 | 0.3666 | 0.0130 | 0.0306 | 0.0332 | 0.0256 | 2.02 |
| F a | 0.1276 | 0.8030 | 0.1419 | 0.0145 | 0.0421 | 0.0520 | 0.0362 | 2.86 |
| F a | 0.4243 | 0.0358 | 0.0537 | 0.0180 | 0.0579 | 0.0760 | 0.0506 | 4.00 |
| F a | 0.5878 | 0.5661 | 0.3352 | 0.0158 | 0.0222 | 0.0461 | 0.0280 | 2.21 |
| F a | 0.8445 | 0.3988 | 0.4200 | 0.0139 | 0.0372 | 0.0633 | 0.0381 | 3.01 |
| F a | 0.7303 | 0.1935 | 0.1290 | 0.0175 | 0.0511 | 0.0723 | 0.0470 | 3.71 |
| F a | 0.3580 | 0.3280 | 0.0037 | 0.0185 | 0.0293 | 0.0523 | 0.0333 | 2.63 |
| F a | 0.3143 | 0.7186 | 0.3595 | 0.0130 | 0.0165 | 0.0276 | 0.0190 | 1.50 |
| F a | 0.0595 | 0.1154 | 0.1442 | 0.0176 | 0.0377 | 0.0438 | 0.0330 | 2.61 |
| F a | 0.4644 | 0.6707 | 0.1891 | 0.0137 | 0.0244 | 0.0271 | 0.0218 | 1.72 |
| F a | 0.7050 | 0.9468 | 0.4127 | 0.0139 | 0.0210 | 0.0501 | 0.0283 | 2.24 |
| F a | 0.2865 | 0.3926 | 0.3476 | 0.0136 | 0.0240 | 0.0564 | 0.0313 | 2.47 |
| F a | 0.4487 | 0.3283 | 0.1929 | 0.0156 | 0.0200 | 0.0383 | 0.0246 | 1.95 |
| F a | 0.1873 | 0.0390 | 0.3121 | 0.0134 | 0.0256 | 0.0424 | 0.0271 | 2.14 |
| F a | 0.9734 | 0.1555 | 0.4727 | 0.0130 | 0.0252 | 0.0573 | 0.0318 | 2.51 |
| F a | 0.4175 | 0.9934 | 0.4960 | 0.0160 | 0.0198 | 0.0263 | 0.0207 | 1.63 |
| F a | 0.2076 | 0.7547 | 0.9269 | 0.0159 | 0.0226 | 0.0583 | 0.0323 | 2.55 |
| F a | 0.8846 | 0.8649 | 0.9200 | 0.0194 | 0.0551 | 0.0864 | 0.0536 | 4.23 |
| F a | 0.8947 | 0.1458 | 0.8438 | 0.0165 | 0.0325 | 0.1176 | 0.0555 | 4.38 |
| F a | 0.6371 | 0.2080 | 0.9427 | 0.0143 | 0.0598 | 0.0893 | 0.0544 | 4.30 |
| F a | 0.5341 | 0.1837 | 0.7283 | 0.0155 | 0.0323 | 0.0450 | 0.0309 | 2.44 |
| F a | 0.4511 | 0.4000 | 0.5626 | 0.0117 | 0.0214 | 0.0502 | 0.0278 | 2.19 |
| F a | 0.6728 | 0.4872 | 0.0837 | 0.0188 | 0.0291 | 0.0337 | 0.0272 | 2.15 |
| F a | 0.7007 | 0.2203 | 0.5470 | 0.0120 | 0.0309 | 0.0765 | 0.0398 | 3.14 |
| F a | 0.1847 | 0.5845 | 0.5101 | 0.0157 | 0.0248 | 0.0419 | 0.0275 | 2.17 |
| F a | 0.1716 | 0.3643 | 0.8317 | 0.0203 | 0.0354 | 0.0681 | 0.0413 | 3.26 |
| F a | 0.1865 | 0.0271 | 0.8049 | 0.0140 | 0.0242 | 0.0950 | 0.0444 | 3.50 |
| F a | 0.5239 | 0.9112 | 0.8313 | 0.0198 | 0.0345 | 0.1091 | 0.0545 | 4.30 |
| F a | 0.1148 | 0.8701 | 0.4832 | 0.0125 | 0.0255 | 0.0376 | 0.0252 | 1.99 |
| F a | 0.9111 | 0.3141 | 0.6959 | 0.0147 | 0.0292 | 0.0325 | 0.0254 | 2.01 |
| F a | 0.7649 | 0.5977 | 0.6351 | 0.0160 | 0.0223 | 0.0462 | 0.0282 | 2.23 |
| F a | 0.2020 | 0.1987 | 0.6480 | 0.0173 | 0.0228 | 0.0444 | 0.0282 | 2.22 |
| F a | 0.0773 | 0.6401 | 0.7245 | 0.0187 | 0.0414 | 0.0729 | 0.0443 | 3.50 |
| F a | 0.7953 | 0.8480 | 0.1245 | 0.0120 | 0.0239 | 0.0393 | 0.0251 | 1.98 |
| F a | 0.3139 | 0.8583 | 0.6410 | 0.0123 | 0.0289 | 0.0377 | 0.0263 | 2.08 |
| F a | 0.9770 | 0.5140 | 0.0011 | 0.0147 | 0.0345 | 0.0353 | 0.0282 | 2.22 |
| F a | 0.4400 | 0.5567 | 0.7496 | 0.0131 | 0.0393 | 0.0520 | 0.0348 | 2.75 |
| Ge a | 0.3813 | 0.5324 | 0.2715 | 0.0102 | 0.0154 | 0.0183 | 0.0146 | 1.16 |
| Ge a | 0.7648 | 0.1753 | 0.4189 | 0.0093 | 0.0128 | 0.0207 | 0.0142 | 1.12 |
| Ge a | 0.3089 | 0.7841 | 0.5045 | 0.0111 | 0.0128 | 0.0171 | 0.0137 | 1.08 |
| Ru a | 0.9943 | 0.9503 | 0.2184 | 0.0098 | 0.0166 | 0.0174 | 0.0146 | 1.15 |
| Ru a | 0.5484 | 0.2526 | 0.0636 | 0.0123 | 0.0228 | 0.0274 | 0.0208 | 1.65 |
| Ru a | 0.0466 | 0.1698 | 0.7481 | 0.0123 | 0.0146 | 0.0338 | 0.0202 | 1.60 |
| Hg a | 0.2676 | 0.5982 | 0.0420 | 0.0118 | 0.0119 | 0.0465 | 0.0234 | 1.85 |
| Hg a | 0.2625 | 0.2102 | 0.4659 | 0.0107 | 0.0169 | 0.0256 | 0.0177 | 1.40 |
| Pb a | 0.7868 | 0.6621 | 0.9791 | 0.0108 | 0.0138 | 0.0192 | 0.0146 | 1.15 |
| Pb a | 0.8120 | 0.7082 | 0.4713 | 0.0149 | 0.0158 | 0.0220 | 0.0176 | 1.39 |
| Pb a | 0.6285 | 0.3974 | 0.6828 | 0.0100 | 0.0127 | 0.0157 | 0.0128 | 1.01 |
| Pb a | 0.2989 | 0.7709 | 0.7862 | 0.0118 | 0.0163 | 0.0211 | 0.0164 | 1.30 |

| T (K) | Mean U of F | Mean U of Ge | Mean U of Ru | Mean U of Hg | Mean U of Pb |
| --- | --- | --- | --- | --- | --- |
| 0 | 0.0053 | 0.0016 | 0.0017 | 0.0016 | 0.0013 |
| 100 | 0.0124 | 0.0051 | 0.0065 | 0.0070 | 0.0053 |
| 200 | 0.0225 | 0.0096 | 0.0125 | 0.0138 | 0.0103 |
| 300 | 0.0329 | 0.0142 | 0.0186 | 0.0206 | 0.0153 |
| 400 | 0.0435 | 0.0188 | 0.0247 | 0.0274 | 0.0204 |
| 600 | 0.0648 | 0.0281 | 0.0369 | 0.0410 | 0.0306 |
| 900 | 0.0970 | 0.0421 | 0.0553 | 0.0615 | 0.0459 |

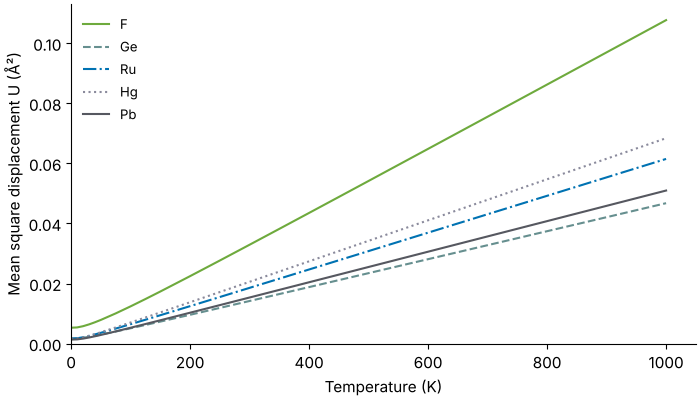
The harmonic mean square displacement along one direction in S105, averaged over directions and over each element's atoms. What remains at 0 K is zero-point motion.

#### The strongest X-ray line, worked through

For 1 1 −2, d = 4.4654 Å, so 2θ = 19.87° and sin θ/λ = 0.1120 per Å. Each element's sum is over its atoms in the calculated cell of 56, and holds their phases and thermal factors.

| Element | f (electrons) | Sum, real part | Imaginary part |
| --- | --- | --- | --- |
| F | 8.14 | −0.482 | 0.091 |
| Ge | 29.07 | 0.960 | 1.802 |
| Ru | 40.12 | −1.615 | −1.878 |
| Hg | 75.20 | −0.757 | −1.204 |
| Pb | 76.74 | −3.359 | −1.219 |

Adding f times each sum gives |F| = 411.0 electrons. The line's strength is |F|² times the number of equivalent reflections, 2, times the Lorentz and polarisation factor (1 + cos²2θ)/(sin²θ·cos θ) = 64.3. Neutrons have the same form without the factor 1 + cos²2θ.

#### Lines

From 2θ = 3.1° to 70°, 606 distinct reflections reach 1% of the strongest for X-rays or for neutrons. These are the 150 strongest. Reflections that overlap are listed apart.

| h k l | d (Å) | 2θ (°) | Equivalents | X-ray F (electrons) | X-ray strength (strongest = 100) | Neutron F (fm) | Neutron strength (strongest = 100) |
| --- | --- | --- | --- | --- | --- | --- | --- |
| 0 0 1 | 13.4837 | 6.55 | 2 | 64.1 | 23.1 | 18.6 | 54.7 |
| 1 0 0 | 7.7782 | 11.37 | 2 | 64.1 | 7.6 | 23.6 | 29.5 |
| 0 1 0 | 7.7503 | 11.41 | 2 | 130.9 | 31.5 | 11.3 | 6.7 |
| 0 1 −1 | 7.3717 | 12.00 | 2 | 163.6 | 44.4 | 29.4 | 41.0 |
| 0 0 2 | 6.7418 | 13.12 | 2 | 127.7 | 22.6 | 21.1 | 17.6 |
| 0 1 1 | 6.2143 | 14.24 | 2 | 112.8 | 14.9 | 22.4 | 17.0 |
| 1 −1 0 | 5.9750 | 14.81 | 2 | 145.6 | 22.9 | 12.3 | 4.7 |
| 1 −1 1 | 5.6692 | 15.62 | 2 | 65.3 | 4.1 | 27.2 | 20.9 |
| −1 1 1 | 5.2773 | 16.79 | 2 | 195.0 | 31.8 | 26.1 | 16.6 |
| 1 1 0 | 5.1069 | 17.35 | 2 | 155.5 | 18.9 | 60.2 | 83.0 |
| 1 1 −1 | 5.0802 | 17.44 | 2 | 116.1 | 10.4 | 54.6 | 67.6 |
| 1 0 2 | 4.9249 | 18.00 | 2 | 124.5 | 11.3 | 27.8 | 16.5 |
| 1 −1 2 | 4.7026 | 18.86 | 2 | 74.6 | 3.7 | 47.0 | 42.9 |
| 0 1 2 | 4.6553 | 19.05 | 2 | 197.6 | 25.2 | 29.2 | 16.3 |
| 1 1 1 | 4.5203 | 19.62 | 2 | 264.1 | 42.3 | 38.9 | 27.3 |
| 0 0 3 | 4.4946 | 19.74 | 2 | 245.3 | 36.1 | 45.6 | 37.1 |
| 1 1 −2 | 4.4654 | 19.87 | 2 | 411.0 | 100.0 | 53.5 | 50.2 |
| 0 2 −1 | 3.9345 | 22.58 | 2 | 170.1 | 13.1 | 30.4 | 12.7 |
| 2 0 0 | 3.8891 | 22.85 | 2 | 282.7 | 35.4 | 45.3 | 27.5 |
| 0 2 0 | 3.8752 | 22.93 | 2 | 283.8 | 35.4 | 53.1 | 37.6 |
| 1 0 3 | 3.7775 | 23.53 | 2 | 231.2 | 22.3 | 29.4 | 10.9 |
| 1 1 2 | 3.7652 | 23.61 | 2 | 239.8 | 23.8 | 32.9 | 13.6 |
| 1 −2 1 | 3.7230 | 23.88 | 2 | 210.8 | 17.9 | 37.6 | 17.4 |
| 2 −1 0 | 3.7157 | 23.93 | 2 | 381.1 | 58.4 | 53.8 | 35.5 |
| 0 2 −2 | 3.6859 | 24.13 | 2 | 277.7 | 30.5 | 47.6 | 27.3 |
| 2 0 1 | 3.6683 | 24.24 | 2 | 147.6 | 8.5 | 34.9 | 14.5 |
| 2 −1 1 | 3.6065 | 24.67 | 2 | 187.9 | 13.3 | 35.4 | 14.5 |
| 0 1 3 | 3.5947 | 24.75 | 2 | 269.1 | 27.1 | 67.3 | 52.1 |
| −2 1 1 | 3.5584 | 25.00 | 2 | 283.1 | 29.4 | 50.6 | 28.9 |
| 1 −2 2 | 3.4815 | 25.57 | 2 | 259.7 | 23.6 | 31.8 | 10.9 |
| 2 0 −2 | 3.4770 | 25.60 | 2 | 265.0 | 24.5 | 47.9 | 24.7 |
| −1 2 1 | 3.4415 | 25.87 | 2 | 302.5 | 31.2 | 64.0 | 43.2 |
| −1 1 3 | 3.4360 | 25.91 | 2 | 148.5 | 7.5 | 49.5 | 25.8 |
| 0 0 4 | 3.3709 | 26.42 | 2 | 328.8 | 35.3 | 46.2 | 21.6 |
| 0 1 −4 | 3.3395 | 26.67 | 2 | 185.1 | 11.0 | 31.7 | 10.0 |
| 2 1 0 | 3.2775 | 27.19 | 2 | 185.6 | 10.6 | 19.1 | 3.5 |
| 2 0 2 | 3.2701 | 27.25 | 2 | 365.6 | 40.9 | 59.2 | 33.5 |
| 0 2 −3 | 3.2683 | 27.26 | 2 | 310.5 | 29.4 | 51.6 | 25.4 |
| −2 1 2 | 3.2187 | 27.69 | 2 | 84.2 | 2.1 | 34.8 | 11.2 |
| 1 2 −2 | 3.1982 | 27.87 | 2 | 190.2 | 10.5 | 35.0 | 11.2 |
| 1 0 −4 | 3.1761 | 28.07 | 2 | 324.2 | 30.2 | 80.0 | 57.8 |
| 0 2 2 | 3.1072 | 28.71 | 2 | 308.3 | 26.0 | 37.8 | 12.4 |
| 1 −2 3 | 3.1029 | 28.75 | 2 | 190.9 | 9.9 | 37.3 | 12.0 |
| 2 1 1 | 3.0855 | 28.91 | 2 | 294.8 | 23.4 | 33.1 | 9.4 |
| 1 −1 4 | 3.0653 | 29.11 | 2 | 318.3 | 26.9 | 26.9 | 6.1 |
| 2 0 −3 | 3.0497 | 29.26 | 2 | 222.8 | 13.0 | 23.3 | 4.5 |
| 1 0 4 | 3.0160 | 29.59 | 2 | 167.7 | 7.2 | 35.4 | 10.3 |
| 2 −2 0 | 2.9875 | 29.88 | 2 | 238.1 | 14.2 | 36.2 | 10.5 |
| 2 −2 1 | 2.9781 | 29.98 | 2 | 149.4 | 5.6 | 44.1 | 15.5 |
| 1 2 −3 | 2.9307 | 30.48 | 2 | 206.7 | 10.3 | 30.8 | 7.3 |
| 0 1 4 | 2.8911 | 30.90 | 2 | 162.8 | 6.2 | 37.4 | 10.5 |
| 2 −2 2 | 2.8346 | 31.54 | 2 | 125.9 | 3.5 | 42.3 | 13.0 |
| −2 2 2 | 2.6386 | 33.95 | 2 | 305.0 | 17.7 | 27.3 | 4.7 |
| 2 2 −1 | 2.5934 | 34.56 | 2 | 252.2 | 11.7 | 15.0 | 1.4 |
| 1 −3 2 | 2.5558 | 35.08 | 2 | 289.3 | 14.9 | 52.3 | 16.2 |
| 2 2 0 | 2.5535 | 35.12 | 2 | 250.4 | 11.1 | 11.4 | 0.8 |
| 2 0 4 | 2.4624 | 36.46 | 2 | 122.7 | 2.5 | 48.9 | 13.3 |
| 0 2 −5 | 2.4497 | 36.65 | 2 | 28.0 | 0.1 | 44.2 | 10.7 |
| 1 3 −1 | 2.3920 | 37.57 | 2 | 40.7 | 0.3 | 61.2 | 19.7 |
| 1 3 −2 | 2.3657 | 38.01 | 2 | 81.7 | 1.0 | 65.2 | 21.8 |
| 3 −2 0 | 2.3290 | 38.63 | 2 | 218.0 | 6.8 | 51.7 | 13.3 |
| 0 2 4 | 2.3277 | 38.65 | 2 | 243.8 | 8.5 | 76.1 | 28.9 |
| 3 0 −3 | 2.3180 | 38.82 | 2 | 91.6 | 1.2 | 70.1 | 24.3 |
| 3 −2 1 | 2.3161 | 38.85 | 2 | 87.1 | 1.1 | 50.9 | 12.8 |
| 1 2 −5 | 2.3141 | 38.89 | 2 | 196.7 | 5.5 | 58.4 | 16.8 |
| 3 1 −2 | 2.3106 | 38.95 | 2 | 246.4 | 8.6 | 65.2 | 20.9 |
| 2 0 −5 | 2.2934 | 39.25 | 2 | 90.0 | 1.1 | 47.8 | 11.1 |
| −1 3 2 | 2.2784 | 39.52 | 2 | 81.0 | 0.9 | 49.0 | 11.5 |
| 1 3 −3 | 2.2728 | 39.62 | 2 | 76.6 | 0.8 | 52.6 | 13.2 |
| 3 1 1 | 2.2692 | 39.69 | 2 | 69.5 | 0.7 | 67.2 | 21.5 |
| 2 2 2 | 2.2602 | 39.85 | 2 | 238.4 | 7.6 | 64.4 | 19.6 |
| 0 0 6 | 2.2473 | 40.09 | 2 | 151.7 | 3.0 | 63.8 | 19.0 |
| −3 1 3 | 2.2445 | 40.14 | 2 | 60.9 | 0.5 | 48.4 | 10.9 |
| 1 −3 4 | 2.2399 | 40.23 | 2 | 104.5 | 1.4 | 75.9 | 26.7 |
| 1 3 1 | 2.2364 | 40.30 | 2 | 263.6 | 9.1 | 69.9 | 22.6 |
| 3 −1 3 | 2.2343 | 40.33 | 2 | 237.5 | 7.4 | 86.7 | 34.7 |
| 2 −1 5 | 2.2102 | 40.79 | 2 | 87.6 | 1.0 | 52.9 | 12.7 |
| 1 1 −6 | 2.2045 | 40.90 | 2 | 253.4 | 8.1 | 70.7 | 22.5 |
| 1 0 −6 | 2.2009 | 40.97 | 2 | 26.0 | 0.1 | 71.4 | 22.9 |
| 1 −1 6 | 2.1737 | 41.51 | 2 | 132.0 | 2.1 | 52.3 | 12.0 |
| 2 0 5 | 2.1461 | 42.07 | 2 | 171.6 | 3.5 | 49.3 | 10.4 |
| 3 1 2 | 2.1393 | 42.21 | 2 | 137.7 | 2.2 | 83.1 | 29.5 |
| 1 3 −4 | 2.1344 | 42.31 | 2 | 283.4 | 9.4 | 98.5 | 41.2 |
| 3 −2 3 | 2.1151 | 42.72 | 2 | 124.5 | 1.8 | 51.7 | 11.2 |
| −2 3 2 | 2.1127 | 42.77 | 2 | 359.6 | 14.8 | 155.0 | 100.0 |
| 2 2 3 | 2.0697 | 43.70 | 2 | 136.4 | 2.0 | 54.5 | 11.9 |
| 0 1 6 | 2.0535 | 44.06 | 2 | 238.9 | 6.1 | 69.2 | 18.9 |
| 3 1 −4 | 2.0510 | 44.12 | 2 | 215.7 | 5.0 | 86.7 | 29.6 |
| 2 3 −1 | 2.0476 | 44.20 | 2 | 134.3 | 1.9 | 62.1 | 15.2 |
| 2 −3 4 | 2.0464 | 44.22 | 2 | 206.8 | 4.5 | 72.5 | 20.7 |
| 1 −3 5 | 2.0458 | 44.24 | 2 | 209.4 | 4.7 | 54.4 | 11.6 |
| 2 2 −5 | 2.0416 | 44.33 | 2 | 214.7 | 4.9 | 60.4 | 14.3 |
| 2 0 −6 | 2.0083 | 45.11 | 2 | 196.5 | 3.9 | 52.0 | 10.2 |
| 2 1 −6 | 1.9904 | 45.54 | 2 | 179.6 | 3.2 | 59.3 | 13.1 |
| 2 3 −3 | 1.9817 | 45.75 | 2 | 252.6 | 6.3 | 72.2 | 19.3 |
| 1 3 −5 | 1.9748 | 45.92 | 2 | 248.1 | 6.0 | 76.7 | 21.6 |
| 3 −3 2 | 1.9622 | 46.23 | 2 | 318.7 | 9.8 | 68.8 | 17.2 |
| 2 1 5 | 1.9506 | 46.52 | 2 | 194.6 | 3.6 | 67.3 | 16.3 |
| 1 1 6 | 1.9355 | 46.90 | 2 | 249.4 | 5.8 | 64.2 | 14.6 |
| 4 −1 1 | 1.9331 | 46.97 | 2 | 160.6 | 2.4 | 81.4 | 23.5 |
| −2 2 5 | 1.9121 | 47.51 | 2 | 242.1 | 5.3 | 71.6 | 17.8 |
| 1 2 5 | 1.9063 | 47.67 | 2 | 204.9 | 3.8 | 64.5 | 14.4 |
| 1 0 −7 | 1.9014 | 47.80 | 2 | 317.0 | 8.9 | 117.5 | 47.4 |
| 3 −3 3 | 1.8897 | 48.11 | 2 | 132.9 | 1.5 | 60.2 | 12.3 |
| 2 0 6 | 1.8887 | 48.14 | 2 | 305.7 | 8.2 | 61.7 | 12.9 |
| 2 −4 1 | 1.8753 | 48.51 | 2 | 327.3 | 9.2 | 77.7 | 20.2 |
| 4 −1 2 | 1.8707 | 48.63 | 2 | 270.1 | 6.2 | 81.6 | 22.2 |
| −3 1 5 | 1.8702 | 48.65 | 2 | 270.8 | 6.3 | 81.5 | 22.1 |
| −3 2 4 | 1.8695 | 48.67 | 2 | 271.3 | 6.3 | 85.6 | 24.4 |
| 1 −3 6 | 1.8584 | 48.97 | 2 | 275.1 | 6.4 | 79.1 | 20.6 |
| 4 −2 0 | 1.8578 | 48.99 | 2 | 410.1 | 14.2 | 116.0 | 44.3 |
| 2 2 −6 | 1.8562 | 49.04 | 2 | 217.3 | 4.0 | 63.9 | 13.4 |
| 3 2 2 | 1.8524 | 49.14 | 2 | 189.3 | 3.0 | 67.4 | 14.9 |
| 1 4 −2 | 1.8478 | 49.28 | 2 | 156.5 | 2.0 | 67.2 | 14.8 |
| 0 4 −4 | 1.8429 | 49.41 | 2 | 336.4 | 9.3 | 88.4 | 25.4 |
| 4 0 2 | 1.8341 | 49.67 | 2 | 224.1 | 4.1 | 60.7 | 11.9 |
| −4 2 1 | 1.8340 | 49.67 | 2 | 203.4 | 3.4 | 58.2 | 10.9 |
| 3 1 4 | 1.8255 | 49.92 | 2 | 271.9 | 6.0 | 69.9 | 15.6 |
| 1 2 −7 | 1.8225 | 50.01 | 2 | 216.0 | 3.7 | 67.9 | 14.7 |
| 1 4 0 | 1.8150 | 50.23 | 2 | 218.3 | 3.8 | 79.4 | 19.9 |
| 4 −2 2 | 1.8032 | 50.58 | 2 | 134.2 | 1.4 | 62.1 | 12.0 |
| −1 2 6 | 1.8029 | 50.59 | 2 | 235.4 | 4.3 | 71.2 | 15.8 |
| 4 1 1 | 1.7777 | 51.35 | 2 | 252.2 | 4.8 | 63.1 | 12.1 |
| 1 3 4 | 1.7672 | 51.68 | 2 | 270.5 | 5.5 | 63.5 | 12.1 |
| 4 1 −3 | 1.7573 | 52.00 | 2 | 152.6 | 1.7 | 61.8 | 11.4 |
| 3 2 −5 | 1.7510 | 52.20 | 2 | 205.4 | 3.1 | 61.9 | 11.4 |
| 4 0 3 | 1.7404 | 52.54 | 2 | 237.6 | 4.1 | 83.0 | 20.2 |
| 4 −2 3 | 1.7331 | 52.78 | 2 | 292.9 | 6.1 | 102.0 | 30.3 |
| 2 −1 7 | 1.7287 | 52.92 | 2 | 193.0 | 2.6 | 71.5 | 14.8 |
| 3 3 −2 | 1.7239 | 53.08 | 2 | 246.1 | 4.2 | 65.7 | 12.4 |
| −2 1 7 | 1.6921 | 54.16 | 2 | 134.4 | 1.2 | 85.7 | 20.5 |
| 3 −1 6 | 1.6909 | 54.20 | 2 | 276.1 | 5.1 | 72.9 | 14.8 |
| 1 −1 8 | 1.6647 | 55.13 | 2 | 353.7 | 8.1 | 62.5 | 10.6 |
| 2 4 −1 | 1.6629 | 55.19 | 2 | 245.2 | 3.9 | 66.5 | 12.0 |
| −3 3 4 | 1.6465 | 55.79 | 2 | 176.7 | 2.0 | 63.6 | 10.8 |
| 2 4 −3 | 1.6434 | 55.90 | 2 | 192.0 | 2.3 | 77.7 | 16.0 |
| 4 1 3 | 1.6250 | 56.59 | 2 | 194.1 | 2.3 | 67.4 | 11.8 |
| 1 3 5 | 1.6173 | 56.89 | 2 | 222.2 | 3.0 | 63.1 | 10.3 |
| 2 1 −8 | 1.5941 | 57.79 | 2 | 152.3 | 1.3 | 63.8 | 10.2 |
| 0 5 −1 | 1.5753 | 58.55 | 2 | 184.7 | 1.9 | 72.4 | 13.0 |
| 4 2 −4 | 1.5640 | 59.01 | 2 | 262.6 | 3.8 | 83.4 | 17.0 |
| 0 3 6 | 1.5518 | 59.52 | 2 | 238.5 | 3.1 | 75.5 | 13.7 |
| 2 3 −7 | 1.5451 | 59.81 | 2 | 142.0 | 1.1 | 69.7 | 11.6 |
| 2 −5 2 | 1.5420 | 59.94 | 2 | 127.8 | 0.9 | 76.2 | 13.8 |
| 3 −2 7 | 1.5254 | 60.66 | 2 | 246.0 | 3.1 | 74.9 | 13.1 |
| 2 4 2 | 1.5229 | 60.77 | 2 | 308.9 | 4.9 | 67.1 | 10.5 |
| 5 −2 2 | 1.4929 | 62.12 | 2 | 216.8 | 2.3 | 70.8 | 11.3 |
| 4 −1 6 | 1.4612 | 63.63 | 2 | 227.6 | 2.4 | 87.7 | 16.8 |
| 4 −4 3 | 1.4603 | 63.67 | 2 | 182.8 | 1.6 | 72.5 | 11.4 |
| −5 2 4 | 1.3879 | 67.42 | 2 | 270.8 | 3.0 | 97.5 | 19.1 |

### Limits

As a test, six supercells were drawn from the harmonic phonons' own distribution of displacements, with zero-point motion. This is the rms force that the harmonic constants miss in them, as a share of the whole, at the first of 100, 300 and 600 K where it passes 40%. The test's supercell is smaller than the phonons', and has harmonic constants of its own. A large share need not shift an element's mean frequency much.

| T (K) | All atoms of S105 | F | Ge | Ru | Hg | Pb |
| --- | --- | --- | --- | --- | --- | --- |
| 300 | 39% | 42% | 30% | 31% | 44% | 43% |
| 600 | 51% | 55% | 42% | 40% | 65% | 49% |

Texture, absorption, anomalous scattering and diffuse scattering are left out. The neutron pattern is the nuclei's alone, with no magnetic lines. Neutrons are strongly absorbed by natural Hg, and that absorption is left out. In S105 51% of the rms force at 600 K isn't harmonic, so its values at that temperature and above are rough. For Hg in S105 44% of the rms force isn't harmonic at 300 K, so that element's motion is rough from there. No separate long-range electric term is added to the phonons, so the splitting of longitudinal from transverse optical modes is missing at Γ and rough near it.

The expansion behind the warm cell proved to hang on the size of the strains used to find it, so that cell and its lines' angles are rough.

## Local structure and the atoms' vibrations of polymorph S105

The phonons here are calculated in the learned interatomic potential that was used for the structure search.

Total scattering and X-ray absorption fine structure see distances between atoms, blurred by vibration. Neighbours tend to move together, so the blur is less than their separate motions would give. For two atoms joined by the unit vector d, the mean square relative displacement is σ² = d·U₁·d + d·U₂·d − 2⟨(d·u₁)(d·u₂)⟩, where U is an atom's own mean square displacement and the last term is summed over all the phonons with their phases.

### Polymorph S105

The phonons are the learned potential's, from a supercell of 3136 atoms and a mesh of 8×8×4 wave vectors. Distances are those of its static structure, with no thermal expansion.

#### Near contacts

Each row is a set of contacts that symmetry makes equal, in the first shell of its two elements. Two elements are listed if their shortest distance is within 1.25 times the larger of their nearest-neighbour distances. A shell ends at the widest gap in their distances that begins within 1.35 times the shortest. σ² is in Å². The last column is the share of the two atoms' separate motion at 300 K that their moving together removes.

| Pair | Length (Å) | In the primitive cell | σ² at 20 K | σ² at 100 K | σ² at 200 K | σ² at 300 K | σ² at 450 K | σ² at 600 K | Correlation |
| --- | --- | --- | --- | --- | --- | --- | --- | --- | --- |
| Ge–F | 1.724 | 1 | 0.0016 | 0.0017 | 0.0017 | 0.0018 | 0.0022 | 0.0026 | 93% |
| Ge–F | 1.735 | 1 | 0.0017 | 0.0017 | 0.0018 | 0.0019 | 0.0023 | 0.0027 | 93% |
| Ge–F | 1.739 | 1 | 0.0017 | 0.0017 | 0.0018 | 0.0020 | 0.0023 | 0.0028 | 94% |
| Ge–F | 1.750 | 1 | 0.0018 | 0.0018 | 0.0019 | 0.0021 | 0.0025 | 0.0030 | 94% |
| Ge–F | 1.757 | 1 | 0.0018 | 0.0018 | 0.0019 | 0.0021 | 0.0026 | 0.0031 | 92% |
| Ge–F | 1.758 | 1 | 0.0018 | 0.0019 | 0.0020 | 0.0023 | 0.0028 | 0.0035 | 93% |
| Ge–F | 1.761 | 1 | 0.0018 | 0.0019 | 0.0019 | 0.0021 | 0.0026 | 0.0031 | 93% |
| Ge–F | 1.768 | 1 | 0.0019 | 0.0019 | 0.0020 | 0.0022 | 0.0027 | 0.0033 | 94% |
| Ge–F | 1.774 | 1 | 0.0019 | 0.0019 | 0.0021 | 0.0023 | 0.0028 | 0.0034 | 91% |
| Ge–F | 1.779 | 1 | 0.0020 | 0.0020 | 0.0022 | 0.0024 | 0.0030 | 0.0037 | 91% |
| Ge–F | 1.780 | 1 | 0.0020 | 0.0020 | 0.0021 | 0.0023 | 0.0029 | 0.0035 | 93% |
| Ge–F | 1.795 | 1 | 0.0020 | 0.0021 | 0.0022 | 0.0025 | 0.0031 | 0.0039 | 90% |
| Ge–F | 1.811 | 1 | 0.0022 | 0.0022 | 0.0024 | 0.0028 | 0.0035 | 0.0043 | 90% |
| Ge–F | 1.824 | 1 | 0.0022 | 0.0022 | 0.0024 | 0.0028 | 0.0036 | 0.0045 | 89% |
| Ge–F | 1.860 | 1 | 0.0025 | 0.0026 | 0.0029 | 0.0035 | 0.0046 | 0.0058 | 88% |
| Ge–F | 1.866 | 1 | 0.0024 | 0.0025 | 0.0028 | 0.0034 | 0.0044 | 0.0056 | 87% |
| Ge–F | 1.912 | 1 | 0.0028 | 0.0030 | 0.0037 | 0.0046 | 0.0062 | 0.0080 | 85% |
| Ge–F | 1.922 | 1 | 0.0029 | 0.0031 | 0.0037 | 0.0046 | 0.0063 | 0.0081 | 82% |
| Ru–F | 1.790 | 1 | 0.0014 | 0.0014 | 0.0014 | 0.0015 | 0.0017 | 0.0020 | 96% |
| Ru–F | 1.808 | 1 | 0.0015 | 0.0015 | 0.0015 | 0.0016 | 0.0018 | 0.0021 | 97% |
| Ru–F | 1.808 | 1 | 0.0015 | 0.0015 | 0.0015 | 0.0016 | 0.0018 | 0.0021 | 95% |
| Ru–F | 1.809 | 1 | 0.0015 | 0.0015 | 0.0015 | 0.0016 | 0.0019 | 0.0022 | 97% |
| Ru–F | 1.810 | 1 | 0.0015 | 0.0015 | 0.0015 | 0.0016 | 0.0019 | 0.0022 | 95% |
| Ru–F | 1.835 | 1 | 0.0016 | 0.0016 | 0.0017 | 0.0018 | 0.0021 | 0.0025 | 97% |
| Ru–F | 1.865 | 1 | 0.0017 | 0.0018 | 0.0018 | 0.0020 | 0.0025 | 0.0030 | 97% |
| Ru–F | 1.875 | 1 | 0.0018 | 0.0019 | 0.0020 | 0.0023 | 0.0029 | 0.0035 | 92% |
| Ru–F | 1.875 | 1 | 0.0018 | 0.0018 | 0.0019 | 0.0021 | 0.0025 | 0.0030 | 94% |
| Ru–F | 1.881 | 1 | 0.0018 | 0.0019 | 0.0020 | 0.0022 | 0.0027 | 0.0033 | 94% |
| Ru–F | 1.885 | 1 | 0.0017 | 0.0018 | 0.0018 | 0.0020 | 0.0024 | 0.0029 | 93% |
| Ru–F | 1.896 | 1 | 0.0018 | 0.0018 | 0.0019 | 0.0021 | 0.0026 | 0.0032 | 95% |
| Ru–F | 1.898 | 1 | 0.0018 | 0.0018 | 0.0019 | 0.0021 | 0.0026 | 0.0032 | 92% |
| Ru–F | 1.921 | 1 | 0.0020 | 0.0021 | 0.0022 | 0.0026 | 0.0032 | 0.0040 | 91% |
| Ru–F | 1.945 | 1 | 0.0020 | 0.0021 | 0.0022 | 0.0026 | 0.0033 | 0.0040 | 94% |
| Ru–F | 1.957 | 1 | 0.0020 | 0.0021 | 0.0023 | 0.0026 | 0.0033 | 0.0041 | 92% |
| Ru–F | 1.986 | 1 | 0.0022 | 0.0022 | 0.0025 | 0.0029 | 0.0037 | 0.0047 | 89% |
| Ru–F | 2.001 | 1 | 0.0022 | 0.0023 | 0.0026 | 0.0030 | 0.0040 | 0.0050 | 90% |
| Hg–F | 2.134 | 1 | 0.0025 | 0.0027 | 0.0033 | 0.0041 | 0.0056 | 0.0072 | 84% |
| Hg–F | 2.210 | 1 | 0.0029 | 0.0033 | 0.0044 | 0.0058 | 0.0081 | 0.0105 | 82% |
| Hg–F | 2.230 | 1 | 0.0029 | 0.0036 | 0.0051 | 0.0070 | 0.0099 | 0.0129 | 76% |
| Hg–F | 2.257 | 1 | 0.0030 | 0.0039 | 0.0057 | 0.0078 | 0.0111 | 0.0145 | 81% |
| Hg–F | 2.266 | 1 | 0.0028 | 0.0037 | 0.0055 | 0.0075 | 0.0108 | 0.0141 | 78% |
| Hg–F | 2.294 | 1 | 0.0034 | 0.0043 | 0.0063 | 0.0087 | 0.0125 | 0.0163 | 85% |
| Hg–F | 2.334 | 1 | 0.0041 | 0.0055 | 0.0084 | 0.0118 | 0.0171 | 0.0224 | 72% |
| Hg–F | 2.339 | 1 | 0.0037 | 0.0050 | 0.0077 | 0.0107 | 0.0154 | 0.0202 | 75% |
| Hg–F | 2.350 | 1 | 0.0035 | 0.0045 | 0.0067 | 0.0092 | 0.0133 | 0.0174 | 76% |
| Hg–F | 2.366 | 1 | 0.0030 | 0.0044 | 0.0069 | 0.0097 | 0.0140 | 0.0183 | 68% |
| Hg–F | 2.401 | 1 | 0.0040 | 0.0059 | 0.0096 | 0.0135 | 0.0197 | 0.0260 | 68% |
| Hg–F | 2.439 | 1 | 0.0054 | 0.0089 | 0.0151 | 0.0218 | 0.0321 | 0.0425 | 53% |
| Hg–F | 2.540 | 1 | 0.0046 | 0.0089 | 0.0156 | 0.0226 | 0.0334 | 0.0442 | 35% |
| Pb–F | 1.927 | 1 | 0.0015 | 0.0015 | 0.0016 | 0.0017 | 0.0021 | 0.0025 | 96% |
| Pb–F | 1.928 | 1 | 0.0015 | 0.0015 | 0.0016 | 0.0017 | 0.0020 | 0.0025 | 94% |
| Pb–F | 1.932 | 1 | 0.0016 | 0.0016 | 0.0016 | 0.0017 | 0.0021 | 0.0025 | 96% |
| Pb–F | 1.954 | 1 | 0.0016 | 0.0016 | 0.0016 | 0.0018 | 0.0021 | 0.0026 | 95% |
| Pb–F | 1.955 | 1 | 0.0017 | 0.0017 | 0.0018 | 0.0020 | 0.0024 | 0.0029 | 94% |
| Pb–F | 2.007 | 1 | 0.0019 | 0.0019 | 0.0021 | 0.0024 | 0.0030 | 0.0037 | 92% |
| Pb–F | 2.009 | 1 | 0.0019 | 0.0019 | 0.0020 | 0.0023 | 0.0030 | 0.0037 | 92% |
| Pb–F | 2.055 | 1 | 0.0020 | 0.0021 | 0.0023 | 0.0027 | 0.0034 | 0.0043 | 92% |
| Pb–F | 2.083 | 1 | 0.0021 | 0.0022 | 0.0026 | 0.0031 | 0.0041 | 0.0051 | 87% |
| Pb–F | 2.103 | 1 | 0.0023 | 0.0024 | 0.0028 | 0.0034 | 0.0045 | 0.0057 | 86% |
| Pb–F | 2.129 | 1 | 0.0024 | 0.0025 | 0.0030 | 0.0038 | 0.0051 | 0.0065 | 87% |
| Pb–F | 2.138 | 1 | 0.0024 | 0.0025 | 0.0030 | 0.0038 | 0.0051 | 0.0065 | 85% |
| Pb–F | 2.170 | 1 | 0.0024 | 0.0026 | 0.0032 | 0.0041 | 0.0056 | 0.0072 | 85% |
| Pb–F | 2.178 | 1 | 0.0027 | 0.0029 | 0.0038 | 0.0049 | 0.0067 | 0.0087 | 82% |
| Pb–F | 2.182 | 1 | 0.0026 | 0.0029 | 0.0038 | 0.0049 | 0.0067 | 0.0087 | 78% |
| Pb–F | 2.185 | 1 | 0.0028 | 0.0031 | 0.0041 | 0.0054 | 0.0075 | 0.0098 | 85% |
| Pb–F | 2.214 | 1 | 0.0025 | 0.0030 | 0.0041 | 0.0054 | 0.0075 | 0.0097 | 78% |
| Pb–F | 2.257 | 1 | 0.0030 | 0.0037 | 0.0053 | 0.0072 | 0.0102 | 0.0133 | 76% |
| Pb–F | 2.359 | 1 | 0.0031 | 0.0038 | 0.0055 | 0.0075 | 0.0106 | 0.0138 | 76% |
| Pb–F | 2.380 | 1 | 0.0040 | 0.0064 | 0.0107 | 0.0152 | 0.0222 | 0.0294 | 49% |

Where a shell is narrow, a measurement sees its thermal σ² and the static variance of its lengths added together. By kind, and split at any gap of over 0.2 Å, these are:

| Pair | Contacts in the primitive cell | Mean length (Å) | Static variance (Å²) | Thermal σ² at 20 K (Å²) | At 300 K | Range of lengths (Å) | Range of σ² at 300 K |
| --- | --- | --- | --- | --- | --- | --- | --- |
| Ge–F | 18 | 1.795 | 0.0033 | 0.0021 | 0.0027 | 1.724 to 1.922 | 0.0018 to 0.0046 |
| Ru–F | 18 | 1.880 | 0.0038 | 0.0018 | 0.0021 | 1.790 to 2.001 | 0.0015 to 0.0030 |
| Hg–F | 13 | 2.320 | 0.0104 | 0.0035 | 0.0108 | 2.134 to 2.540 | 0.0041 to 0.0226 |
| Pb–F | 20 | 2.107 | 0.0179 | 0.0023 | 0.0042 | 1.927 to 2.380 | 0.0017 to 0.0152 |

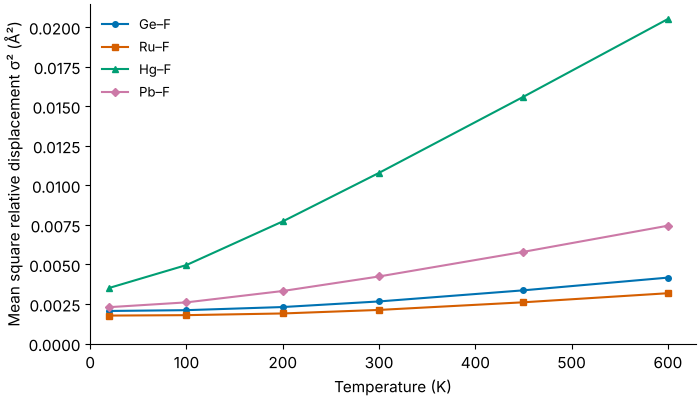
The mean σ² of each kind of near contact in S105. A stiff bond has a small value that rises slowly.

#### Pair distribution

Every pair within 13.5 Å adds a Gaussian of variance σ² at its distance. With ρᵢⱼ(r) the pairs of two elements per Å and per atom, each counted from both of its atoms, ρ the atoms per Å³ and w an element's weight, G(r) = Σ wᵢ·wⱼ·ρᵢⱼ(r)/(⟨w⟩²·r) − 4πr·ρ. Here ρ = 1/14.870. For X-rays w is taken as the atomic number, and for neutrons it is the natural element's scattering length in pymatgen's table. At 300 K, in 1/Å²:

| r (Å) | X-rays | neutrons |
| --- | --- | --- |
| 1.20 | −1.01 | −1.01 |
| 1.30 | −1.10 | −1.10 |
| 1.40 | −1.18 | −1.18 |
| 1.50 | −1.27 | −1.27 |
| 1.60 | −1.34 | −1.34 |
| 1.70 | −0.63 | −0.21 |
| 1.80 | 1.20 | 1.90 |
| 1.90 | 1.47 | 1.31 |
| 2.00 | 0.43 | 0.01 |
| 2.10 | 0.17 | −0.30 |
| 2.20 | 0.36 | −0.05 |
| 2.30 | −0.18 | −0.25 |
| 2.40 | −0.45 | 0.15 |
| 2.50 | −0.52 | 1.20 |
| 2.60 | −0.71 | 1.74 |
| 2.70 | −1.12 | 1.09 |
| 2.80 | −1.48 | 0.23 |
| 2.90 | −1.70 | −0.27 |
| 3.00 | −1.88 | −0.65 |
| 3.10 | −2.05 | −1.04 |
| 3.20 | −2.12 | −1.35 |
| 3.30 | −1.89 | −1.43 |
| 3.40 | −1.71 | −1.33 |
| 3.50 | −1.49 | −0.93 |
| 3.60 | −1.06 | −0.74 |
| 3.70 | −0.53 | −0.36 |
| 3.80 | 0.58 | −0.13 |
| 3.90 | 2.29 | 0.25 |
| 4.00 | 3.41 | 0.48 |
| 4.10 | 3.71 | 0.74 |
| 4.20 | 3.18 | 0.85 |
| 4.30 | 1.71 | 0.77 |
| 4.40 | 0.69 | 0.72 |
| 4.50 | 0.11 | 0.56 |
| 4.60 | −0.29 | 0.35 |
| 4.70 | −0.29 | 0.23 |
| 4.80 | 0.03 | 0.20 |
| 4.90 | 0.30 | 0.17 |
| 5.00 | 0.21 | 0.08 |
| 5.10 | −0.10 | 0.01 |
| 5.20 | −0.33 | 0.01 |
| 5.30 | −0.46 | −0.02 |
| 5.40 | −0.54 | −0.09 |
| 5.50 | −0.54 | −0.18 |
| 5.60 | −0.51 | −0.30 |
| 5.70 | −0.44 | −0.36 |
| 5.80 | −0.28 | −0.31 |
| 5.90 | −0.11 | −0.23 |
| 6.00 | −0.01 | −0.17 |
| 6.10 | −0.01 | −0.12 |
| 6.20 | −0.16 | −0.08 |
| 6.30 | −0.34 | −0.07 |
| 6.40 | −0.44 | −0.08 |
| 6.50 | −0.42 | −0.06 |
| 6.60 | −0.29 | −0.01 |
| 6.70 | −0.08 | 0.10 |
| 6.80 | 0.12 | 0.19 |
| 6.90 | 0.11 | 0.20 |
| 7.00 | −0.19 | 0.11 |
| 7.10 | −0.65 | −0.01 |
| 7.20 | −1.08 | −0.14 |
| 7.30 | −1.34 | −0.22 |
| 7.40 | −1.31 | −0.22 |
| 7.50 | −0.98 | −0.10 |
| 7.60 | −0.30 | 0.16 |
| 7.70 | 0.99 | 0.57 |
| 7.80 | 2.62 | 0.97 |
| 7.90 | 3.65 | 1.14 |
| 8.00 | 3.36 | 0.91 |

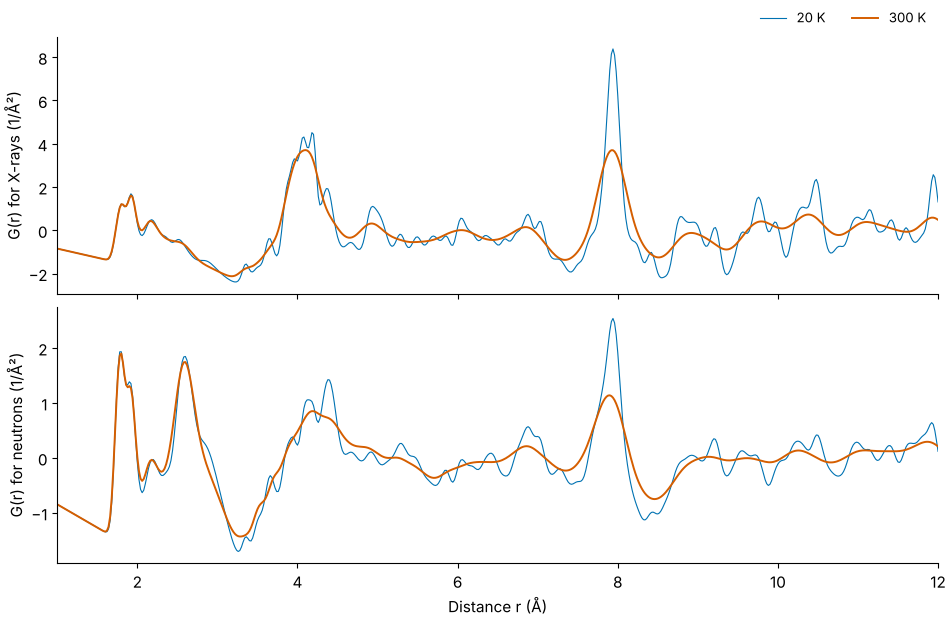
The reduced pair distribution function of S105 at 20 and 300 K, weighted for X-rays and for neutrons. The peaks' widths come from harmonic vibration alone, with no instrument's blur.

#### Kinetic energies and isotopes

An atom's kinetic energy K is half of its share of every mode's energy, and its mean force constant is its mass times its mean square angular frequency. K exceeds the classical 3kT/2 by an amount that, when hot, goes as the force constant over the mass, so among one element's sites the stiffest draws the heavy isotopes most. Modes too soft to count elsewhere are given their classical energy here. For a nominal isotope one unit heavier than the element's mean mass m, whether or not it has one, ln β = (K/kT − 3/2)/(m + 1), to first order in the mass. For the first site below at 300 K that is (45.534/25.852 − 1.5)/(19.00 + 1) = 13.07×10⁻³. Between two phases at equilibrium the difference of their 1000 ln β is the vibrational part of the fractionation, per thousand. In the heaviest elements the nucleus's size matters more.

| Element | Atoms | Nearest neighbour (Å) | K at 20 K (meV) | K at 300 K | K at 600 K | Force constant (N/m) | 1000 ln β at 300 K | At 600 K |
| --- | --- | --- | --- | --- | --- | --- | --- | --- |
| F | 1 | 2.103 | 25.138 | 45.534 | 81.113 | 109 | 13.07 | 3.44 |
| F | 1 | 1.866 | 32.390 | 49.020 | 83.005 | 168 | 19.81 | 5.27 |
| F | 1 | 1.865 | 28.091 | 47.816 | 82.436 | 151 | 17.48 | 4.72 |
| F | 1 | 1.758 | 31.809 | 49.336 | 83.257 | 177 | 20.42 | 5.51 |
| F | 1 | 1.757 | 31.176 | 48.956 | 83.048 | 170 | 19.69 | 5.31 |
| F | 1 | 1.881 | 28.111 | 47.331 | 82.137 | 142 | 16.54 | 4.43 |
| F | 1 | 2.007 | 26.028 | 46.330 | 81.578 | 124 | 14.61 | 3.89 |
| F | 1 | 1.724 | 31.665 | 49.810 | 83.607 | 189 | 21.34 | 5.85 |
| F | 1 | 1.885 | 27.752 | 47.802 | 82.446 | 152 | 17.45 | 4.73 |
| F | 1 | 1.809 | 30.205 | 49.609 | 83.544 | 188 | 20.95 | 5.79 |
| F | 1 | 1.750 | 30.894 | 48.979 | 83.076 | 171 | 19.73 | 5.34 |
| F | 1 | 1.768 | 29.403 | 48.214 | 82.632 | 157 | 18.25 | 4.91 |
| F | 1 | 1.808 | 30.413 | 49.892 | 83.725 | 194 | 21.50 | 5.97 |
| F | 1 | 1.896 | 29.601 | 48.016 | 82.500 | 153 | 17.87 | 4.78 |
| F | 1 | 1.860 | 32.528 | 48.792 | 82.855 | 163 | 19.37 | 5.12 |
| F | 1 | 1.810 | 29.993 | 49.522 | 83.501 | 186 | 20.78 | 5.75 |
| F | 1 | 1.779 | 31.898 | 49.097 | 83.088 | 171 | 19.96 | 5.35 |
| F | 1 | 1.780 | 31.264 | 48.781 | 82.921 | 166 | 19.35 | 5.19 |
| F | 1 | 1.735 | 31.503 | 49.659 | 83.504 | 185 | 21.05 | 5.75 |
| F | 1 | 1.912 | 32.083 | 48.895 | 82.947 | 166 | 19.57 | 5.21 |
| F | 1 | 1.898 | 29.546 | 48.065 | 82.546 | 154 | 17.96 | 4.83 |
| F | 1 | 1.795 | 30.408 | 48.454 | 82.744 | 160 | 18.72 | 5.02 |
| F | 1 | 1.761 | 32.697 | 49.631 | 83.413 | 182 | 20.99 | 5.66 |
| F | 1 | 2.055 | 25.965 | 46.117 | 81.442 | 120 | 14.19 | 3.76 |
| F | 1 | 1.954 | 24.511 | 47.075 | 82.078 | 141 | 16.05 | 4.37 |
| F | 1 | 1.808 | 31.041 | 50.140 | 83.854 | 198 | 21.98 | 6.09 |
| F | 1 | 1.790 | 32.308 | 50.916 | 84.328 | 213 | 23.48 | 6.55 |
| F | 1 | 1.928 | 26.602 | 47.741 | 82.455 | 153 | 17.34 | 4.74 |
| F | 1 | 2.083 | 27.959 | 46.820 | 81.807 | 131 | 15.55 | 4.11 |
| F | 1 | 1.945 | 30.121 | 47.756 | 82.312 | 146 | 17.37 | 4.60 |
| F | 1 | 1.811 | 30.330 | 48.325 | 82.658 | 158 | 18.47 | 4.93 |
| F | 1 | 1.739 | 31.525 | 49.469 | 83.366 | 181 | 20.68 | 5.62 |
| F | 1 | 1.835 | 29.835 | 48.999 | 83.144 | 174 | 19.77 | 5.40 |
| F | 1 | 1.921 | 28.155 | 47.069 | 81.957 | 136 | 16.04 | 4.26 |
| F | 1 | 1.927 | 27.103 | 48.011 | 82.604 | 157 | 17.86 | 4.88 |
| F | 1 | 1.774 | 31.019 | 48.789 | 82.935 | 167 | 19.36 | 5.20 |
| F | 1 | 1.875 | 30.439 | 48.346 | 82.683 | 159 | 18.51 | 4.96 |
| F | 1 | 1.955 | 26.660 | 47.077 | 82.030 | 139 | 16.05 | 4.33 |
| F | 1 | 1.875 | 28.648 | 47.846 | 82.439 | 151 | 17.54 | 4.72 |
| F | 1 | 1.932 | 26.471 | 47.737 | 82.450 | 152 | 17.33 | 4.73 |
| F | 1 | 1.986 | 29.210 | 47.241 | 82.020 | 137 | 16.37 | 4.32 |
| F | 1 | 1.824 | 30.783 | 48.470 | 82.731 | 160 | 18.75 | 5.00 |
| F | 1 | 2.009 | 26.392 | 46.394 | 81.604 | 125 | 14.73 | 3.91 |
| F | 1 | 2.129 | 25.290 | 45.472 | 81.069 | 108 | 12.95 | 3.40 |
| Ge | 1 | 1.735 | 28.804 | 48.214 | 82.668 | 607 | 4.96 | 1.34 |
| Ge | 1 | 1.724 | 29.627 | 48.389 | 82.740 | 614 | 5.05 | 1.36 |
| Ge | 1 | 1.739 | 29.365 | 48.459 | 82.797 | 622 | 5.09 | 1.38 |
| Ru | 1 | 1.810 | 26.191 | 47.300 | 82.174 | 763 | 3.23 | 0.88 |
| Ru | 1 | 1.790 | 27.451 | 48.561 | 82.956 | 900 | 3.71 | 1.02 |
| Ru | 1 | 1.808 | 27.421 | 48.539 | 82.910 | 889 | 3.70 | 1.01 |
| Hg | 1 | 2.210 | 8.563 | 39.675 | 78.011 | 146 | 0.17 | 0.04 |
| Hg | 1 | 2.134 | 8.320 | 39.681 | 78.017 | 148 | 0.17 | 0.04 |
| Pb | 1 | 1.954 | 13.043 | 41.524 | 79.010 | 488 | 0.51 | 0.14 |
| Pb | 1 | 2.359 | 6.697 | 39.294 | 77.818 | 86 | 0.10 | 0.02 |
| Pb | 1 | 1.928 | 13.007 | 41.455 | 78.982 | 480 | 0.50 | 0.13 |
| Pb | 1 | 1.927 | 12.728 | 41.561 | 79.048 | 503 | 0.52 | 0.14 |

### Limits

As a test, six supercells were drawn from the harmonic phonons' own distribution of displacements, with zero-point motion. This is the rms force that the harmonic constants miss in them, as a share of the whole, at the first of 100, 300 and 600 K where it passes 40%. The test's supercell is smaller than the phonons', and has harmonic constants of its own. A large share need not shift an element's mean frequency much.

| T (K) | All atoms of S105 | F | Ge | Ru | Hg | Pb |
| --- | --- | --- | --- | --- | --- | --- |
| 300 | 39% | 42% | 30% | 31% | 44% | 43% |
| 600 | 51% | 55% | 42% | 40% | 65% | 49% |

The motion is harmonic, so the peaks are symmetric. These values have no error bar of their own. The potential has no spins, so magnetic order, its heat capacity and its coupling to the lattice are left out. In S105 51% of the rms force at 600 K isn't harmonic, so its values at that temperature and above are rough. For Hg in S105 44% of the rms force isn't harmonic at 300 K, so that element's motion is rough from there. No separate long-range electric term is added to the phonons, so the splitting of longitudinal from transverse optical modes is missing at Γ and rough near it. The Pb–F shell has no clear end, as the next distance after 2.380 Å is 2.488 Å. Neutrons are strongly absorbed by natural Hg, and that absorption is left out.
